# Simulated properties of Tl4Bi3Sb13, polymorph S6

Tl4Bi3Sb13 is treated as an alloy, with no charges. A structure search gave the polymorphs and their orderings their names. “The learned potential” is the interatomic potential of that search. These logs supplement a report on the compound, whose other calculations supply the inputs that aren't derived here.

S6, an ordered state, as relaxed in r²SCAN+rVV10 with no U, in fractional coordinates:
P1; a 8.740, b 9.262, c 15.459, α 87.0, β 89.7, γ 89.8
Tl 0.359 0.441 0.209
Tl 0.711 0.296 0.202
Tl 0.948 0.560 0.217
Tl 0.093 0.206 0.209
Tl 0.861 0.940 0.206
Tl 0.212 0.795 0.205
Tl 0.444 0.061 0.213
Tl 0.594 0.707 0.208
Bi 0.653 0.473 0.392
Bi 0.148 0.519 0.025
Bi 0.656 0.972 0.393
Bi 0.153 0.971 0.392
Bi 0.649 0.021 0.024
Bi 0.152 0.025 0.024
Sb 0.906 0.752 0.415
Sb 0.903 0.721 0.604
Sb 0.901 0.274 0.813
Sb 0.156 0.469 0.396
Sb 0.154 0.512 0.612
Sb 0.651 0.482 0.806
Sb 0.653 0.512 0.613
Sb 0.151 0.482 0.804
Sb 0.910 0.260 0.415
Sb 0.904 0.222 0.604
Sb 0.402 0.735 0.001
Sb 0.400 0.243 0.003
Sb 0.651 0.527 0.024
Sb 0.900 0.771 0.814
Sb 0.401 0.257 0.416
Sb 0.403 0.222 0.605
Sb 0.402 0.772 0.813
Sb 0.654 0.014 0.612
Sb 0.151 0.980 0.805
Sb 0.153 0.012 0.613
Sb 0.650 0.982 0.805
Sb 0.406 0.754 0.415
Sb 0.403 0.721 0.604
Sb 0.898 0.240 0.001
Sb 0.894 0.736 0.003
Sb 0.401 0.273 0.814
Tl has 9 to 11 neighbours at 3.18–3.86 Å (uncounted ones from 3.75); Bi has 7 neighbours at 2.97–3.53 Å; Sb has 4 to 7 neighbours at 2.89–3.53 Å (uncounted ones from 3.46).

A calculation below may use another cell or other axes, or relax the structure again.

## Charges and bonding of Tl4Bi3Sb13 in polymorph S6

Values are for ordering S6 (P1) alone. It stands for 100% of this polymorph's weight at 300 K, which includes any orderings that have no DFT of their own.

Bader's analysis divides space at the surfaces across which the electron density has no gradient, so that each nucleus has a basin. The basins were found in the density of all electrons, rebuilt from the projector-augmented waves, with the weights of Yu and Trinkle in critic2. The smooth valence density was then added up in them, since a grid can't resolve the cusps at the nuclei.

The cell has 40 atoms, and these vectors in Å, which fix the axes x, y and z and all fractional coordinates: a₁ = (8.7403, -0.0025, -0.0135); a₂ = (0.0387, 9.2617, 0.0721); a₃ = (0.0964, 0.6937, 15.4432). The density is that of r²SCAN+rVV10 in VASP at 600 eV, on a 4×4×2 mesh of k-points, and is tabulated on a grid of 128×144×240 points.

```
       N       E                     dE             d eps       ncg     rms          rms(c)
DAV:   1    -0.142675830434E+04   -0.14268E+04   -0.14363E+01 23550   0.389E+01    0.276E+00
DAV:   2    -0.142580086991E+04    0.95743E+00   -0.50441E+00 26250   0.295E+01    0.109E+00
DAV:   3    -0.142587513891E+04   -0.74269E-01   -0.89642E-01 25920   0.210E+01    0.794E-01
DAV:   4    -0.142589950934E+04   -0.24370E-01   -0.28068E-01 25770   0.147E+01    0.537E-01
DAV:   5    -0.142591295376E+04   -0.13444E-01   -0.96429E-02 26175   0.416E+00    0.367E-01
DAV:   6    -0.142591654832E+04   -0.35946E-02   -0.23522E-02 26730   0.247E+00    0.212E-01
DAV:   7    -0.142591732070E+04   -0.77238E-03   -0.72208E-03 27075   0.973E-01    0.109E-01
DAV:   8    -0.142591737690E+04   -0.56208E-04   -0.18375E-03 26460   0.416E-01    0.381E-02
DAV:   9    -0.142591735743E+04    0.19476E-04   -0.31231E-04 19425   0.229E-01    0.191E-02
DAV:  10    -0.142591735447E+04    0.29595E-05   -0.54713E-05 12015   0.107E-01
   1 F= -.14259174E+04 E0= -.14258971E+04  d E =-.405709E-01
```

This is critic2's table, with the atoms in order of atomic number. Volumes are in bohr³, each of 0.14818 Å³. The last column has the valence electrons in each basin, and the columns cp, ncp and mult, which label the sites, aren't used. Nor are Pop and Lap, the sums of the whole density and its Laplacian, which the cusps spoil.

```
* Integrated atomic properties
# Integrable properties 1 to 4
# Id   cp   ncp   Name  Z   mult     Volume            Pop             Lap          electrons
  1    1    1      Sb   51  --   2.16843833E+02  4.99052096E+01  3.01602216E-01  1.51525577E+01
  2    2    2      Sb   51  --   2.10891730E+02  4.94138178E+01 -4.06443697E-01  1.49900855E+01
  3    3    3      Sb   51  --   2.10718602E+02  4.92213509E+01 -2.02107148E-01  1.49890978E+01
  4    4    4      Sb   51  --   2.13238118E+02  5.01685422E+01  3.92188359E-02  1.50990102E+01
  5    5    5      Sb   51  --   2.11312837E+02  4.93684735E+01  1.08166767E-02  1.49758323E+01
  6    6    6      Sb   51  --   2.11599578E+02  4.90301992E+01 -5.55101683E-01  1.49743673E+01
  7    7    7      Sb   51  --   2.14153477E+02  4.92951292E+01 -2.02460348E-01  1.50062348E+01
  8    8    8      Sb   51  --   2.13990013E+02  4.93964398E+01 -2.96534490E-01  1.50074126E+01
  9    9    9      Sb   51  --   2.18074748E+02  4.88988813E+01  4.71233139E-01  1.51493197E+01
  10   10   10     Sb   51  --   2.10290315E+02  5.04641817E+01 -1.22261959E-01  1.49898837E+01
  11   11   11     Sb   51  --   2.17326691E+02  4.91757595E+01  1.22146614E-01  1.51501547E+01
  12   12   12     Sb   51  --   2.17307665E+02  5.10988257E+01 -2.91250092E-01  1.51518857E+01
  13   13   13     Sb   51  --   2.14474943E+02  4.98144341E+01  4.87961505E-01  1.51109388E+01
  14   14   14     Sb   51  --   2.10404082E+02  5.02066089E+01  1.08268138E-01  1.49898534E+01
  15   15   15     Sb   51  --   2.17536012E+02  5.08902525E+01 -6.59210444E-02  1.51452344E+01
  16   16   16     Sb   51  --   2.10182710E+02  4.92742792E+01 -1.95985693E-01  1.49895192E+01
  17   17   17     Sb   51  --   2.09967544E+02  4.94607469E+01 -4.16991428E-01  1.49883872E+01
  18   18   18     Sb   51  --   2.15010723E+02  5.08921459E+01 -9.98942181E-01  1.50009877E+01
  19   19   19     Sb   51  --   2.15400484E+02  4.99697509E+01 -5.25978720E-01  1.50022022E+01
  20   20   20     Sb   51  --   2.14490728E+02  4.95209021E+01 -2.27695900E-01  1.49976848E+01
  21   21   21     Sb   51  --   2.14367150E+02  4.94966524E+01 -1.14155947E+00  1.50003919E+01
  22   22   22     Sb   51  --   2.17858015E+02  4.94346486E+01  3.43090246E-01  1.51565704E+01
  23   23   23     Sb   51  --   2.10704044E+02  4.92662868E+01 -7.65707034E-03  1.49897599E+01
  24   24   24     Sb   51  --   2.17023354E+02  4.96763315E+01 -7.97715398E-03  1.51577721E+01
  25   25   25     Sb   51  --   2.18136878E+02  4.93768288E+01 -2.46423658E-01  1.51446478E+01
  26   26   26     Sb   51  --   2.10904334E+02  4.89315875E+01  2.32324663E-01  1.49908211E+01
  27   27   27     Tl   81  --   1.93476875E+02  7.99157708E+01  6.90718451E-01  1.48692662E+01
  28   28   28     Tl   81  --   1.95252735E+02  7.56836004E+01  1.64911551E-01  1.48599513E+01
  29   29   29     Tl   81  --   1.93475383E+02  7.64794058E+01  1.21206560E-01  1.48710845E+01
  30   30   30     Tl   81  --   1.94142034E+02  8.00224214E+01  1.58343589E-01  1.48795889E+01
  31   31   31     Tl   81  --   1.94593486E+02  7.66382113E+01 -1.03418659E+00  1.48950813E+01
  32   32   32     Tl   81  --   1.95058990E+02  7.70496536E+01 -7.57254429E-01  1.48829859E+01
  33   33   33     Tl   81  --   1.94780952E+02  8.60554836E+01 -1.22780724E-02  1.48925203E+01
  34   34   34     Tl   81  --   1.93995982E+02  8.81950629E+01  1.21689709E+00  1.48660188E+01
  35   35   35     Bi   83  --   2.18267504E+02  7.99333434E+01  2.36782218E-01  1.69397220E+01
  36   36   36     Bi   83  --   2.18540792E+02  8.92541830E+01  2.50135215E-01  1.69310243E+01
  37   37   37     Bi   83  --   2.21876010E+02  8.74751387E+01  5.07097296E-01  1.69628996E+01
  38   38   38     Bi   83  --   2.18613007E+02  8.02038937E+01  6.16412899E-01  1.69448105E+01
  39   39   39     Bi   83  --   2.18283353E+02  9.93792514E+01  1.59670092E+00  1.69381345E+01
  40   40   40     Bi   83  --   2.20824814E+02  7.63608613E+01  3.91429991E-02  1.69662966E+01
------------------------------------------------------------------------------------------------
  Sum                            8.43339053E+03  2.44429455E+03 -5.81605181E-11  6.11999998E+02
```

critic2 took 14.4 s, reading the grids included, with 16 threads (Intel(R) Xeon(R) Processor).

The basins hold 612.000 of the cell's 612 valence electrons, and fill 1249.70 of its 1249.70 Å³. An atom's charge is the valence count that the calculation gives it, less the electrons N in its basin. Its radius is that of a sphere of the basin's volume.

| Site | Atoms | Fractional position | Valence | N | Charge (e) | Volume (Å³) | Radius (Å) |
| --- | --- | --- | --- | --- | --- | --- | --- |
| Tl1 | 1 | 0.359 0.441 0.209 | 15 | 14.869 | +0.131 | 28.67 | 1.90 |
| Tl2 | 1 | 0.711 0.296 0.202 | 15 | 14.860 | +0.140 | 28.93 | 1.90 |
| Tl3 | 1 | 0.948 0.560 0.217 | 15 | 14.871 | +0.129 | 28.67 | 1.90 |
| Tl4 | 1 | 0.093 0.206 0.209 | 15 | 14.880 | +0.120 | 28.77 | 1.90 |
| Tl5 | 1 | 0.861 0.940 0.206 | 15 | 14.895 | +0.105 | 28.84 | 1.90 |
| Tl6 | 1 | 0.212 0.795 0.205 | 15 | 14.883 | +0.117 | 28.90 | 1.90 |
| Tl7 | 1 | 0.444 0.061 0.213 | 15 | 14.893 | +0.107 | 28.86 | 1.90 |
| Tl8 | 1 | 0.594 0.707 0.208 | 15 | 14.866 | +0.134 | 28.75 | 1.90 |
| Bi1 | 1 | 0.653 0.473 0.392 | 17 | 16.940 | +0.060 | 32.34 | 1.98 |
| Bi2 | 1 | 0.148 0.519 0.025 | 17 | 16.931 | +0.069 | 32.38 | 1.98 |
| Bi3 | 1 | 0.656 0.972 0.393 | 17 | 16.963 | +0.037 | 32.88 | 1.99 |
| Bi4 | 1 | 0.153 0.971 0.392 | 17 | 16.945 | +0.055 | 32.40 | 1.98 |
| Bi5 | 1 | 0.649 0.021 0.024 | 17 | 16.938 | +0.062 | 32.35 | 1.98 |
| Bi6 | 1 | 0.152 0.025 0.024 | 17 | 16.966 | +0.034 | 32.72 | 1.98 |
| Sb1 | 1 | 0.906 0.752 0.415 | 15 | 15.153 | -0.153 | 32.13 | 1.97 |
| Sb2 | 1 | 0.903 0.721 0.604 | 15 | 14.990 | +0.010 | 31.25 | 1.95 |
| Sb3 | 1 | 0.901 0.274 0.813 | 15 | 14.989 | +0.011 | 31.23 | 1.95 |
| Sb4 | 1 | 0.156 0.469 0.396 | 15 | 15.099 | -0.099 | 31.60 | 1.96 |
| Sb5 | 1 | 0.154 0.512 0.612 | 15 | 14.976 | +0.024 | 31.31 | 1.96 |
| Sb6 | 1 | 0.651 0.482 0.806 | 15 | 14.974 | +0.026 | 31.36 | 1.96 |
| Sb7 | 1 | 0.653 0.512 0.613 | 15 | 15.006 | -0.006 | 31.73 | 1.96 |
| Sb8 | 1 | 0.151 0.482 0.804 | 15 | 15.007 | -0.007 | 31.71 | 1.96 |
| Sb9 | 1 | 0.910 0.260 0.415 | 15 | 15.149 | -0.149 | 32.32 | 1.98 |
| Sb10 | 1 | 0.904 0.222 0.604 | 15 | 14.990 | +0.010 | 31.16 | 1.95 |
| Sb11 | 1 | 0.402 0.735 0.002 | 15 | 15.150 | -0.150 | 32.20 | 1.97 |
| Sb12 | 1 | 0.400 0.243 0.003 | 15 | 15.152 | -0.152 | 32.20 | 1.97 |
| Sb13 | 1 | 0.651 0.527 0.024 | 15 | 15.111 | -0.111 | 31.78 | 1.97 |
| Sb14 | 1 | 0.900 0.771 0.814 | 15 | 14.990 | +0.010 | 31.18 | 1.95 |
| Sb15 | 1 | 0.401 0.257 0.416 | 15 | 15.145 | -0.145 | 32.24 | 1.97 |
| Sb16 | 1 | 0.403 0.222 0.605 | 15 | 14.989 | +0.011 | 31.15 | 1.95 |
| Sb17 | 1 | 0.402 0.772 0.813 | 15 | 14.988 | +0.012 | 31.11 | 1.95 |
| Sb18 | 1 | 0.654 0.014 0.612 | 15 | 15.001 | -0.001 | 31.86 | 1.97 |
| Sb19 | 1 | 0.151 0.980 0.805 | 15 | 15.002 | -0.002 | 31.92 | 1.97 |
| Sb20 | 1 | 0.153 0.012 0.613 | 15 | 14.998 | +0.002 | 31.78 | 1.97 |
| Sb21 | 1 | 0.650 0.982 0.805 | 15 | 15.000 | 0.000 | 31.77 | 1.96 |
| Sb22 | 1 | 0.406 0.754 0.415 | 15 | 15.157 | -0.157 | 32.28 | 1.98 |
| Sb23 | 1 | 0.403 0.721 0.604 | 15 | 14.990 | +0.010 | 31.22 | 1.95 |
| Sb24 | 1 | 0.898 0.240 0.001 | 15 | 15.158 | -0.158 | 32.16 | 1.97 |
| Sb25 | 1 | 0.894 0.736 0.003 | 15 | 15.145 | -0.145 | 32.32 | 1.98 |
| Sb26 | 1 | 0.401 0.273 0.814 | 15 | 14.991 | +0.009 | 31.25 | 1.95 |

For an error bar the charges were found again in r²SCAN with lighter settings: 500 eV, a 3×3×2 mesh, a grid of 108×120×192 points and no rVV10.

```
* Integrated atomic properties
# Integrable properties 1 to 4
# Id   cp   ncp   Name  Z   mult     Volume            Pop             Lap          electrons
  1    1    1      Sb   51  --   2.16772981E+02  4.99504497E+01  9.97532180E-02  1.51524610E+01
  2    2    2      Sb   51  --   2.10952497E+02  4.85674791E+01 -1.46414783E-01  1.49909082E+01
  3    3    3      Sb   51  --   2.10791381E+02  5.05677896E+01 -4.49511570E-01  1.49906886E+01
  4    4    4      Sb   51  --   2.13450296E+02  5.07638885E+01  3.53849534E-01  1.51049960E+01
  5    5    5      Sb   51  --   2.11247319E+02  4.73575689E+01 -5.89436736E-01  1.49750549E+01
  6    6    6      Sb   51  --   2.11514676E+02  4.93425021E+01 -1.29432281E-01  1.49730833E+01
  7    7    7      Sb   51  --   2.14130561E+02  4.79435857E+01  1.95562881E-01  1.50063276E+01
  8    8    8      Sb   51  --   2.13959090E+02  4.88431730E+01 -7.33888284E-01  1.50075494E+01
  9    9    9      Sb   51  --   2.18059098E+02  4.89103728E+01  5.83659947E-01  1.51500053E+01
  10   10   10     Sb   51  --   2.10318178E+02  4.88759224E+01 -3.63011723E-01  1.49902062E+01
  11   11   11     Sb   51  --   2.17251936E+02  4.87557504E+01 -1.15601970E-01  1.51495509E+01
  12   12   12     Sb   51  --   2.17297679E+02  4.95393956E+01 -5.20199800E-02  1.51525484E+01
  13   13   13     Sb   51  --   2.14661565E+02  4.86331514E+01 -5.29335560E-01  1.51173183E+01
  14   14   14     Sb   51  --   2.10421756E+02  4.90393040E+01 -4.94916990E-01  1.49894686E+01
  15   15   15     Sb   51  --   2.17477449E+02  5.11414733E+01 -2.87759588E-01  1.51454819E+01
  16   16   16     Sb   51  --   2.10228768E+02  4.83600879E+01  2.78397867E-01  1.49896683E+01
  17   17   17     Sb   51  --   2.10056762E+02  4.88478071E+01 -1.10880203E-01  1.49900228E+01
  18   18   18     Sb   51  --   2.14980217E+02  4.76088320E+01  4.56560324E-02  1.50011799E+01
  19   19   19     Sb   51  --   2.15335267E+02  4.80712748E+01 -5.02815394E-02  1.50015725E+01
  20   20   20     Sb   51  --   2.14455576E+02  4.74850030E+01  9.78670977E-02  1.49974788E+01
  21   21   21     Sb   51  --   2.14302026E+02  4.86211912E+01 -1.50260628E-01  1.49995288E+01
  22   22   22     Sb   51  --   2.17853989E+02  4.85979582E+01  3.30978905E-01  1.51574340E+01
  23   23   23     Sb   51  --   2.10723701E+02  4.83472392E+01 -3.42361485E-01  1.49902601E+01
  24   24   24     Sb   51  --   2.16961638E+02  5.21605289E+01  1.28073731E-01  1.51574944E+01
  25   25   25     Sb   51  --   2.18147179E+02  4.76369157E+01  3.03832736E-01  1.51457046E+01
  26   26   26     Sb   51  --   2.10943416E+02  4.89492531E+01 -3.23033664E-01  1.49913049E+01
  27   27   27     Tl   81  --   1.93364333E+02  9.08493238E+01  3.02396158E-01  1.48626782E+01
  28   28   28     Tl   81  --   1.95027603E+02  7.52420797E+01  5.49084570E-01  1.48541231E+01
  29   29   29     Tl   81  --   1.93376014E+02  7.69880880E+01  9.91195289E-01  1.48646046E+01
  30   30   30     Tl   81  --   1.93982293E+02  8.58884771E+01  4.36777211E-01  1.48753572E+01
  31   31   31     Tl   81  --   1.94468875E+02  7.56302538E+01  5.29989884E-01  1.48876610E+01
  32   32   32     Tl   81  --   1.94847643E+02  7.44015026E+01 -6.18117111E-01  1.48770839E+01
  33   33   33     Tl   81  --   1.94660672E+02  8.37772707E+01 -1.07137093E+00  1.48855256E+01
  34   34   34     Tl   81  --   1.93800756E+02  9.11201774E+01  1.02364869E+00  1.48610892E+01
  35   35   35     Bi   83  --   2.18462734E+02  7.61888443E+01 -4.15790998E-02  1.69453712E+01
  36   36   36     Bi   83  --   2.18782927E+02  9.16667363E+01  6.01938864E-01  1.69374219E+01
  37   37   37     Bi   83  --   2.22076517E+02  7.59426566E+01 -2.92949042E-01  1.69675118E+01
  38   38   38     Bi   83  --   2.18763029E+02  7.58266320E+01 -1.87216239E-01  1.69495804E+01
  39   39   39     Bi   83  --   2.18496605E+02  7.63058923E+01  2.13659905E-01  1.69437379E+01
  40   40   40     Bi   83  --   2.20985525E+02  7.65172160E+01  1.30568890E-02  1.69709818E+01
------------------------------------------------------------------------------------------------
  Sum                            8.43339053E+03  2.39926305E+03 -1.04287152E-10  6.12000025E+02
```

critic2 took 9.9 s, reading the grids included, with 16 threads (AMD EPYC).

The error bar is the size of the change in each element's mean. It covers the settings, but neither the functional nor the choice of how to divide space.

| Element | First run (e) | Lighter settings (e) | ± |
| --- | --- | --- | --- |
| Tl | +0.123 | +0.129 | 0.006 |
| Bi | +0.053 | +0.048 | 0.005 |
| Sb | -0.050 | -0.051 | 0.001 |

Hirshfeld's rule divides space otherwise. It shares the density at each point among the atoms in proportion to their free, neutral densities, and usually gives smaller charges. Here it was applied to the smooth valence density of the first run.

```
* Integrated atomic properties
# Integrable properties 1 to 4
# Id   cp   ncp   Name  Z   mult     Volume            Pop             Lap          electrons
  1    1    1      Sb   51  --   2.08792742E+02  4.97902657E+01  9.49895388E-03  1.50367982E+01
  2    2    2      Sb   51  --   2.11511901E+02  4.94175459E+01  1.76394191E-04  1.49938364E+01
  3    3    3      Sb   51  --   2.11424698E+02  4.92261220E+01  5.93708676E-04  1.49938893E+01
  4    4    4      Sb   51  --   2.08958811E+02  5.01058411E+01  1.24394375E-02  1.50353591E+01
  5    5    5      Sb   51  --   2.12366594E+02  4.93851955E+01  9.49244857E-03  1.49925767E+01
  6    6    6      Sb   51  --   2.12708768E+02  4.90478047E+01  9.89690915E-03  1.49919965E+01
  7    7    7      Sb   51  --   2.13465684E+02  4.92896804E+01  2.31663938E-03  1.50007785E+01
  8    8    8      Sb   51  --   2.13274807E+02  4.93904861E+01  2.28083988E-03  1.50014502E+01
  9    9    9      Sb   51  --   2.09824453E+02  4.87831952E+01 -1.89959537E-02  1.50331089E+01
  10   10   10     Sb   51  --   2.11113126E+02  5.04688894E+01  1.31375560E-03  1.49946089E+01
  11   11   11     Sb   51  --   2.09169495E+02  4.90601105E+01 -1.52775472E-02  1.50339086E+01
  12   12   12     Sb   51  --   2.09204261E+02  5.09843133E+01  6.66878155E-03  1.50366262E+01
  13   13   13     Sb   51  --   2.09609592E+02  4.97436785E+01  3.00698060E-03  1.50393225E+01
  14   14   14     Sb   51  --   2.11204814E+02  5.02109063E+01  9.00617861E-04  1.49941707E+01
  15   15   15     Sb   51  --   2.09432728E+02  5.07770023E+01 -1.42655219E-02  1.50314241E+01
  16   16   16     Sb   51  --   2.10997362E+02  4.92788759E+01  6.10582739E-04  1.49941370E+01
  17   17   17     Sb   51  --   2.10870363E+02  4.94665994E+01  1.89898442E-03  1.49942596E+01
  18   18   18     Sb   51  --   2.14488289E+02  5.08897284E+01  4.75147368E-03  1.49985637E+01
  19   19   19     Sb   51  --   2.14759114E+02  4.99658852E+01  3.66514289E-03  1.49983325E+01
  20   20   20     Sb   51  --   2.14128656E+02  4.95205311E+01  6.18928276E-03  1.49973110E+01
  21   21   21     Sb   51  --   2.13906021E+02  4.94947817E+01  5.30660109E-03  1.49985176E+01
  22   22   22     Sb   51  --   2.09618536E+02  4.93176979E+01  4.34236836E-03  1.50388488E+01
  23   23   23     Sb   51  --   2.11396887E+02  4.92706928E+01  5.75235758E-04  1.49941912E+01
  24   24   24     Sb   51  --   2.08860118E+02  4.95591150E+01  9.63813687E-03  1.50396914E+01
  25   25   25     Sb   51  --   2.10002368E+02  4.92630769E+01 -2.03143335E-02  1.50304371E+01
  26   26   26     Sb   51  --   2.11510623E+02  4.89347647E+01 -6.30161432E-04  1.49940206E+01
  27   27   27     Tl   81  --   1.99897097E+02  8.00146431E+01 -5.53854271E-03  1.49693952E+01
  28   28   28     Tl   81  --   2.01902317E+02  7.57880181E+01  1.03511891E-02  1.49654625E+01
  29   29   29     Tl   81  --   1.99831934E+02  7.65772924E+01 -7.44127237E-03  1.49702356E+01
  30   30   30     Tl   81  --   1.99875413E+02  8.01128445E+01  1.94083124E-03  1.49711265E+01
  31   31   31     Tl   81  --   1.99794754E+02  7.67188470E+01 -1.23448660E-02  1.49770070E+01
  32   32   32     Tl   81  --   2.00720599E+02  7.71383019E+01  3.00507255E-03  1.49727548E+01
  33   33   33     Tl   81  --   2.00119436E+02  8.61374241E+01 -1.16203914E-02  1.49757483E+01
  34   34   34     Tl   81  --   2.00358035E+02  8.82954631E+01  3.54255672E-03  1.49675583E+01
  35   35   35     Bi   83  --   2.22299950E+02  7.99823394E+01 -4.50203454E-04  1.69883579E+01
  36   36   36     Bi   83  --   2.22892937E+02  8.93088730E+01  3.65166587E-03  1.69853211E+01
  37   37   37     Bi   83  --   2.24705448E+02  8.75079477E+01 -6.83604511E-03  1.69952070E+01
  38   38   38     Bi   83  --   2.22432366E+02  8.02494216E+01 -6.44024580E-04  1.69899326E+01
  39   39   39     Bi   83  --   2.22366284E+02  9.94298034E+01  3.92346314E-03  1.69882235E+01
  40   40   40     Bi   83  --   2.23593148E+02  7.63905422E+01 -7.61919221E-03  1.69955025E+01
------------------------------------------------------------------------------------------------
  Sum                            8.43339053E+03  2.44429455E+03 -1.56856122E-09  6.11999998E+02
```

critic2 took 24.4 s, reading the grids included, with 16 threads (Intel(R) Xeon(R) Processor).

| Element | Valence | Mean N | Hirshfeld charge (e) | Bader charge (e) |
| --- | --- | --- | --- | --- |
| Tl | 15 | 14.971 | +0.029 | +0.123 |
| Bi | 17 | 16.990 | +0.010 | +0.053 |
| Sb | 15 | 15.011 | -0.011 | -0.050 |

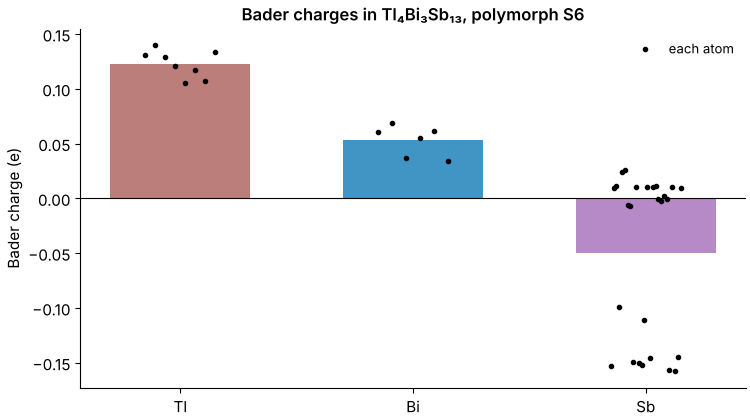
The Bader charge of each atom (dots) and each element's mean (bars).

Neighbours are pairs with no third atom in the sphere that they span, and within 1.2 times either atom's nearest distance, with each distance scaled by the two covalent radii. A contact with under a fifth of the density of the densest one between the same elements is left out, as is one whose line dips twice. Along each pair's straight line the density of all electrons was interpolated, and its least value found. That lies close to the bond critical point of an unbent bond. It is low where closed shells touch, and higher where electrons are shared. Its place divides the distance into two radii.

| Pair | Distance (Å) | In the cell | Least density (e/Å³) | First radius (Å) | Second radius (Å) |
| --- | --- | --- | --- | --- | --- |
| Sb13–Sb25 | 2.890 | 1 | 0.360 | 1.45 | 1.45 |
| Sb4–Sb9 | 2.905 | 1 | 0.353 | 1.45 | 1.45 |
| Sb11–Sb13 | 2.905 | 1 | 0.351 | 1.45 | 1.45 |
| Sb15–Sb4 | 2.906 | 1 | 0.350 | 1.45 | 1.45 |
| Sb2–Sb5 | 2.914 | 1 | 0.356 | 1.46 | 1.46 |
| Sb3–Sb8 | 2.914 | 1 | 0.356 | 1.46 | 1.46 |
| Sb3–Sb6 | 2.914 | 1 | 0.356 | 1.46 | 1.46 |
| Sb23–Sb7 | 2.914 | 1 | 0.356 | 1.46 | 1.46 |
| Sb26–Sb8 | 2.915 | 1 | 0.355 | 1.46 | 1.46 |
| Sb10–Sb20 | 2.916 | 1 | 0.355 | 1.46 | 1.46 |
| Sb16–Sb18 | 2.916 | 1 | 0.355 | 1.46 | 1.46 |
| Sb17–Sb19 | 2.916 | 1 | 0.355 | 1.46 | 1.46 |
| Sb14–Sb21 | 2.917 | 1 | 0.354 | 1.46 | 1.46 |
| Sb23–Sb5 | 2.917 | 1 | 0.355 | 1.46 | 1.46 |
| Sb24–Sb3 | 2.917 | 1 | 0.350 | 1.46 | 1.46 |
| Sb10–Sb18 | 2.918 | 1 | 0.354 | 1.46 | 1.46 |
| Sb17–Sb21 | 2.918 | 1 | 0.354 | 1.46 | 1.46 |
| Sb22–Sb23 | 2.918 | 1 | 0.350 | 1.46 | 1.46 |
| Sb2–Sb7 | 2.919 | 1 | 0.353 | 1.46 | 1.46 |
| Sb12–Sb26 | 2.920 | 1 | 0.348 | 1.46 | 1.46 |
| Sb26–Sb6 | 2.920 | 1 | 0.353 | 1.46 | 1.46 |
| Sb16–Sb20 | 2.921 | 1 | 0.352 | 1.46 | 1.46 |
| Sb1–Sb2 | 2.922 | 1 | 0.347 | 1.46 | 1.46 |
| Sb11–Sb17 | 2.922 | 1 | 0.348 | 1.46 | 1.46 |
| Sb14–Sb19 | 2.923 | 1 | 0.352 | 1.46 | 1.46 |
| Sb10–Sb9 | 2.924 | 1 | 0.347 | 1.46 | 1.46 |
| Sb15–Sb16 | 2.925 | 1 | 0.346 | 1.46 | 1.46 |
| Sb14–Sb25 | 2.928 | 1 | 0.345 | 1.46 | 1.46 |
| Sb6–Sb7 | 2.972 | 1 | 0.326 | 1.49 | 1.49 |
| Sb5–Sb8 | 2.976 | 1 | 0.324 | 1.49 | 1.49 |
| Sb19–Sb20 | 2.976 | 1 | 0.323 | 1.49 | 1.49 |
| Sb18–Sb21 | 2.977 | 1 | 0.322 | 1.49 | 1.49 |
| Sb16–Sb26 | 3.289 | 1 | 0.185 | 1.64 | 1.64 |
| Sb17–Sb23 | 3.291 | 1 | 0.184 | 1.65 | 1.65 |
| Sb10–Sb3 | 3.292 | 1 | 0.184 | 1.65 | 1.65 |
| Sb14–Sb2 | 3.295 | 1 | 0.183 | 1.65 | 1.65 |
| Sb4–Sb5 | 3.387 | 1 | 0.166 | 1.69 | 1.69 |
| Sb13–Sb6 | 3.421 | 1 | 0.157 | 1.71 | 1.71 |
| Sb1–Sb4 | 3.429 | 1 | 0.144 | 1.71 | 1.71 |
| Sb13–Sb24 | 3.449 | 1 | 0.140 | 1.72 | 1.72 |
| Sb17–Sb6 | 3.449 | 1 | 0.140 | 1.72 | 1.72 |
| Sb22–Sb4 | 3.452 | 1 | 0.139 | 1.73 | 1.73 |
| Sb16–Sb5 | 3.454 | 1 | 0.139 | 1.73 | 1.73 |
| Sb12–Sb13 | 3.462 | 1 | 0.136 | 1.73 | 1.73 |
| Sb14–Sb8 | 3.462 | 1 | 0.138 | 1.73 | 1.73 |
| Sb10–Sb7 | 3.465 | 1 | 0.137 | 1.73 | 1.73 |
| Sb14–Sb6 | 3.466 | 1 | 0.136 | 1.73 | 1.73 |
| Sb20–Sb23 | 3.473 | 1 | 0.135 | 1.74 | 1.74 |
| Sb21–Sb26 | 3.474 | 1 | 0.135 | 1.74 | 1.74 |
| Sb10–Sb5 | 3.475 | 1 | 0.134 | 1.74 | 1.74 |
| Sb16–Sb7 | 3.481 | 1 | 0.133 | 1.74 | 1.74 |
| Sb17–Sb8 | 3.482 | 1 | 0.132 | 1.74 | 1.74 |
| Sb18–Sb2 | 3.482 | 1 | 0.133 | 1.74 | 1.74 |
| Sb19–Sb3 | 3.487 | 1 | 0.132 | 1.74 | 1.74 |
| Sb2–Sb20 | 3.490 | 1 | 0.131 | 1.75 | 1.75 |
| Sb21–Sb3 | 3.496 | 1 | 0.130 | 1.75 | 1.75 |
| Bi6–Sb12 | 2.973 | 1 | 0.329 | 1.49 | 1.49 |
| Bi4–Sb1 | 2.980 | 1 | 0.324 | 1.49 | 1.49 |
| Bi3–Sb1 | 2.986 | 1 | 0.320 | 1.49 | 1.49 |
| Bi1–Sb15 | 2.989 | 1 | 0.320 | 1.49 | 1.49 |
| Bi3–Sb22 | 2.989 | 1 | 0.321 | 1.49 | 1.49 |
| Bi4–Sb22 | 2.990 | 1 | 0.317 | 1.50 | 1.50 |
| Bi6–Sb24 | 2.990 | 1 | 0.319 | 1.50 | 1.50 |
| Bi5–Sb12 | 2.991 | 1 | 0.317 | 1.50 | 1.50 |
| Bi5–Sb24 | 2.992 | 1 | 0.319 | 1.50 | 1.50 |
| Bi1–Sb9 | 3.000 | 1 | 0.313 | 1.50 | 1.50 |
| Bi2–Sb25 | 3.002 | 1 | 0.312 | 1.50 | 1.50 |
| Bi2–Sb11 | 3.002 | 1 | 0.314 | 1.50 | 1.50 |
| Bi2–Sb12 | 3.396 | 1 | 0.155 | 1.70 | 1.70 |
| Bi1–Sb22 | 3.404 | 1 | 0.153 | 1.70 | 1.70 |
| Bi2–Sb24 | 3.421 | 1 | 0.149 | 1.71 | 1.71 |
| Bi5–Sb25 | 3.423 | 1 | 0.149 | 1.71 | 1.71 |
| Bi3–Sb18 | 3.431 | 1 | 0.158 | 1.72 | 1.72 |
| Bi5–Sb21 | 3.432 | 1 | 0.158 | 1.72 | 1.72 |
| Bi6–Sb19 | 3.434 | 1 | 0.157 | 1.72 | 1.72 |
| Bi1–Sb1 | 3.438 | 1 | 0.144 | 1.72 | 1.72 |
| Bi4–Sb9 | 3.438 | 1 | 0.145 | 1.72 | 1.72 |
| Bi2–Sb8 | 3.446 | 1 | 0.155 | 1.72 | 1.72 |
| Bi4–Sb20 | 3.449 | 1 | 0.154 | 1.72 | 1.72 |
| Bi1–Sb7 | 3.455 | 1 | 0.152 | 1.73 | 1.73 |
| Bi5–Sb11 | 3.459 | 1 | 0.141 | 1.73 | 1.73 |
| Bi4–Sb15 | 3.465 | 1 | 0.139 | 1.73 | 1.73 |
| Bi3–Sb15 | 3.486 | 1 | 0.132 | 1.74 | 1.74 |
| Bi6–Sb11 | 3.487 | 1 | 0.132 | 1.74 | 1.74 |
| Bi3–Sb9 | 3.509 | 1 | 0.128 | 1.75 | 1.75 |
| Bi6–Sb25 | 3.530 | 1 | 0.123 | 1.76 | 1.76 |
| Tl3–Tl6 | 3.179 | 1 | 0.175 | 1.59 | 1.59 |
| Tl5–Tl8 | 3.182 | 1 | 0.174 | 1.59 | 1.59 |
| Tl1–Tl4 | 3.190 | 1 | 0.172 | 1.59 | 1.59 |
| Tl2–Tl7 | 3.192 | 1 | 0.172 | 1.60 | 1.60 |
| Tl4–Tl5 | 3.200 | 1 | 0.169 | 1.60 | 1.60 |
| Tl6–Tl7 | 3.212 | 1 | 0.166 | 1.61 | 1.61 |
| Tl1–Tl8 | 3.216 | 1 | 0.164 | 1.61 | 1.61 |
| Tl2–Tl3 | 3.224 | 1 | 0.162 | 1.61 | 1.61 |
| Tl5–Tl6 | 3.344 | 1 | 0.130 | 1.67 | 1.67 |
| Tl4–Tl7 | 3.347 | 1 | 0.129 | 1.67 | 1.67 |
| Tl1–Tl2 | 3.359 | 1 | 0.126 | 1.68 | 1.68 |
| Tl3–Tl8 | 3.372 | 1 | 0.123 | 1.69 | 1.69 |
| Tl6–Tl8 | 3.434 | 1 | 0.118 | 1.72 | 1.72 |
| Tl2–Tl4 | 3.435 | 1 | 0.118 | 1.72 | 1.72 |
| Tl1–Tl6 | 3.511 | 1 | 0.098 | 1.76 | 1.76 |
| Tl3–Tl4 | 3.516 | 1 | 0.098 | 1.76 | 1.76 |
| Tl7–Tl8 | 3.536 | 1 | 0.095 | 1.77 | 1.77 |
| Tl2–Tl5 | 3.543 | 1 | 0.094 | 1.77 | 1.77 |
| Tl1–Tl7 | 3.588 | 1 | 0.094 | 1.79 | 1.79 |
| Tl3–Tl5 | 3.593 | 1 | 0.094 | 1.80 | 1.80 |
| Tl1–Tl3 | 3.758 | 1 | 0.068 | 1.88 | 1.88 |
| Tl5–Tl7 | 3.813 | 1 | 0.065 | 1.91 | 1.91 |
| Tl7–Bi3 | 3.408 | 1 | 0.140 | 1.67 | 1.74 |
| Tl5–Bi5 | 3.419 | 1 | 0.138 | 1.68 | 1.74 |
| Tl5–Bi3 | 3.426 | 1 | 0.139 | 1.68 | 1.75 |
| Tl4–Bi6 | 3.429 | 1 | 0.137 | 1.68 | 1.75 |
| Tl6–Bi4 | 3.430 | 1 | 0.137 | 1.68 | 1.75 |
| Tl1–Bi2 | 3.431 | 1 | 0.135 | 1.68 | 1.75 |
| Tl7–Bi5 | 3.456 | 1 | 0.132 | 1.69 | 1.76 |
| Tl6–Bi6 | 3.467 | 1 | 0.128 | 1.66 | 1.80 |
| Tl2–Bi1 | 3.475 | 1 | 0.128 | 1.70 | 1.77 |
| Tl3–Bi2 | 3.479 | 1 | 0.128 | 1.70 | 1.77 |
| Tl4–Bi4 | 3.517 | 1 | 0.117 | 1.69 | 1.83 |
| Tl8–Bi1 | 3.525 | 1 | 0.116 | 1.69 | 1.83 |
| Tl3–Bi1 | 3.782 | 1 | 0.077 | 1.85 | 1.93 |
| Tl7–Bi4 | 3.811 | 1 | 0.075 | 1.87 | 1.94 |
| Tl5–Bi6 | 3.828 | 1 | 0.074 | 1.88 | 1.95 |
| Tl1–Bi1 | 3.860 | 1 | 0.073 | 1.85 | 2.01 |
| Tl3–Sb4 | 3.376 | 1 | 0.144 | 1.65 | 1.72 |
| Tl8–Sb13 | 3.403 | 1 | 0.141 | 1.67 | 1.74 |
| Tl1–Sb4 | 3.405 | 1 | 0.141 | 1.67 | 1.74 |
| Tl2–Sb13 | 3.442 | 1 | 0.131 | 1.65 | 1.79 |
| Tl2–Sb24 | 3.560 | 1 | 0.102 | 1.74 | 1.82 |
| Tl1–Sb15 | 3.569 | 1 | 0.097 | 1.75 | 1.82 |
| Tl4–Sb9 | 3.603 | 1 | 0.096 | 1.77 | 1.84 |
| Tl7–Sb12 | 3.603 | 1 | 0.093 | 1.77 | 1.84 |
| Tl8–Sb11 | 3.607 | 1 | 0.095 | 1.77 | 1.84 |
| Tl5–Sb1 | 3.619 | 1 | 0.091 | 1.77 | 1.85 |
| Tl6–Sb11 | 3.622 | 1 | 0.094 | 1.77 | 1.85 |
| Tl3–Sb1 | 3.636 | 1 | 0.095 | 1.75 | 1.89 |
| Tl8–Sb22 | 3.638 | 1 | 0.091 | 1.78 | 1.86 |
| Tl4–Sb24 | 3.642 | 1 | 0.091 | 1.78 | 1.86 |
| Tl3–Sb25 | 3.650 | 1 | 0.086 | 1.79 | 1.86 |
| Tl6–Sb22 | 3.662 | 1 | 0.089 | 1.79 | 1.87 |
| Tl7–Sb15 | 3.719 | 1 | 0.084 | 1.79 | 1.93 |
| Tl2–Sb9 | 3.725 | 1 | 0.081 | 1.79 | 1.94 |

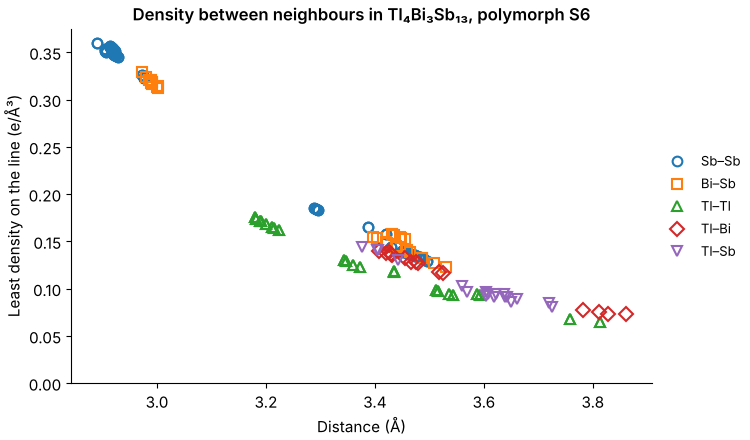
The least electron density on the straight line between each pair of neighbours, against their distance.

This is the density in e/Å³ along the densest contact of each pair of elements, against the share of the way from the first atom to the second.

| Share | Sb–Sb, 2.89 Å | Bi–Sb, 2.97 Å | Tl–Tl, 3.18 Å | Tl–Bi, 3.41 Å | Tl–Sb, 3.38 Å |
| --- | --- | --- | --- | --- | --- |
| 0.15 | 19.6 | 20 | 15.5 | 12.7 | 13.1 |
| 0.20 | 6.87 | 7.67 | 5.9 | 4.44 | 4.63 |
| 0.25 | 2.3 | 2.84 | 2.23 | 1.61 | 1.68 |
| 0.30 | 0.984 | 1.21 | 0.944 | 0.675 | 0.702 |
| 0.35 | 0.583 | 0.656 | 0.47 | 0.336 | 0.346 |
| 0.40 | 0.437 | 0.441 | 0.275 | 0.201 | 0.206 |
| 0.45 | 0.376 | 0.353 | 0.195 | 0.149 | 0.153 |
| 0.50 | 0.36 | 0.329 | 0.175 | 0.141 | 0.145 |
| 0.55 | 0.38 | 0.346 | 0.2 | 0.167 | 0.17 |
| 0.60 | 0.444 | 0.407 | 0.285 | 0.234 | 0.229 |
| 0.65 | 0.592 | 0.535 | 0.481 | 0.372 | 0.335 |
| 0.70 | 0.992 | 0.886 | 0.954 | 0.679 | 0.546 |
| 0.75 | 2.3 | 2 | 2.23 | 1.51 | 1.11 |
| 0.80 | 6.86 | 6.03 | 5.89 | 4.25 | 3.25 |
| 0.85 | 19.6 | 18.2 | 15.5 | 13.3 | 11.9 |

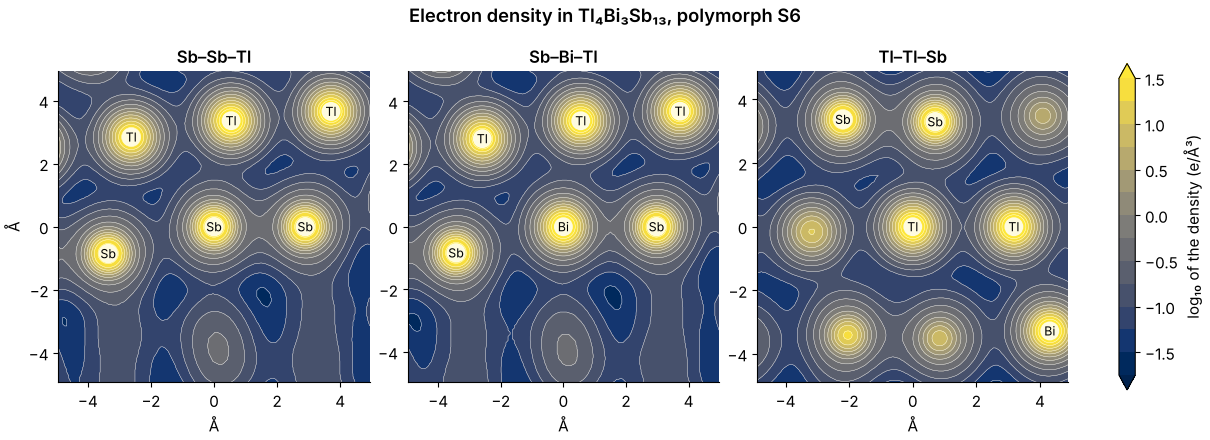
The density of all electrons in planes through Sb–Sb–Tl, Sb–Bi–Tl and Tl–Tl–Sb, with contours a quarter of a decade apart. Atoms within 0.35 Å of a plane are labelled.

The electron localisation function, ELF, is near 1 where electrons pair, 0.5 in a uniform gas, and near 0 between closed shells. It was found from the smooth valence orbitals on a grid of 54×56×96 points, so it is only qualitative near a nucleus, and means nothing inside the cores. These are its values along the same lines.

| Share | Sb–Sb | Bi–Sb | Tl–Tl | Tl–Bi | Tl–Sb |
| --- | --- | --- | --- | --- | --- |
| 0.25 | 0.30 | 0.30 | 0.27 | 0.32 | 0.31 |
| 0.30 | 0.42 | 0.42 | 0.39 | 0.39 | 0.38 |
| 0.35 | 0.45 | 0.42 | 0.37 | 0.32 | 0.31 |
| 0.40 | 0.51 | 0.41 | 0.28 | 0.25 | 0.23 |
| 0.45 | 0.62 | 0.50 | 0.23 | 0.22 | 0.21 |
| 0.50 | 0.68 | 0.59 | 0.22 | 0.25 | 0.28 |
| 0.55 | 0.64 | 0.61 | 0.26 | 0.37 | 0.45 |
| 0.60 | 0.53 | 0.55 | 0.32 | 0.45 | 0.57 |
| 0.65 | 0.47 | 0.48 | 0.39 | 0.45 | 0.54 |
| 0.70 | 0.43 | 0.45 | 0.40 | 0.48 | 0.51 |
| 0.75 | 0.31 | 0.34 | 0.27 | 0.44 | 0.46 |

| Pair | Mean ELF where the density is least |
| --- | --- |
| Sb–Sb | 0.53 |
| Bi–Sb | 0.42 |
| Tl–Tl | 0.16 |
| Tl–Bi | 0.20 |
| Tl–Sb | 0.16 |

Its maxima above 0.6 that lie over 0.45 Å from every nucleus mark bonding pairs, lone pairs, or the closed outer shell of an anion or a cation. One this close to a heavy atom can lie inside its core. In a void with almost no density the function is unreliable. This is the highest beside each site.

| Nearest site | ELF | Fractional position | Distance (Å) | Next nearest | Its distance (Å) |
| --- | --- | --- | --- | --- | --- |
| Sb17 | 0.70 | 0.278 0.875 0.812 | 1.44 | Sb19 | 1.47 |
| Sb3 | 0.70 | 0.778 0.375 0.812 | 1.43 | Sb6 | 1.49 |
| Sb26 | 0.70 | 0.278 0.375 0.812 | 1.43 | Sb8 | 1.49 |
| Sb5 | 0.70 | 0.037 0.625 0.604 | 1.46 | Sb2 | 1.46 |
| Sb14 | 0.70 | 0.778 0.875 0.812 | 1.43 | Sb21 | 1.49 |
| Sb10 | 0.70 | 0.778 0.125 0.604 | 1.42 | Sb18 | 1.50 |
| Sb7 | 0.70 | 0.537 0.625 0.604 | 1.46 | Sb23 | 1.47 |
| Sb23 | 0.70 | 0.278 0.625 0.604 | 1.41 | Sb5 | 1.51 |
| Sb20 | 0.70 | 0.037 0.125 0.604 | 1.46 | Sb10 | 1.47 |
| Sb18 | 0.70 | 0.537 0.125 0.604 | 1.45 | Sb16 | 1.48 |
| Sb2 | 0.69 | 0.778 0.625 0.615 | 1.41 | Sb7 | 1.51 |
| Sb16 | 0.69 | 0.278 0.125 0.615 | 1.42 | Sb20 | 1.51 |
| Sb6 | 0.69 | 0.519 0.393 0.812 | 1.42 | Sb26 | 1.51 |
| Sb13 | 0.69 | 0.648 0.500 0.115 | 1.41 | Tl2 | 2.33 |
| Sb8 | 0.69 | 0.019 0.393 0.812 | 1.42 | Sb3 | 1.51 |
| Sb11 | 0.68 | 0.407 0.839 0.062 | 1.39 | Bi5 | 2.75 |
| Sb9 | 0.68 | 0.907 0.143 0.365 | 1.36 | Bi4 | 2.69 |
| Sb15 | 0.68 | 0.407 0.250 0.510 | 1.46 | Sb16 | 1.47 |
| Sb4 | 0.68 | 0.167 0.536 0.312 | 1.40 | Tl3 | 2.42 |
| Sb25 | 0.67 | 0.907 0.857 0.052 | 1.39 | Tl5 | 2.56 |
| Sb24 | 0.67 | 0.907 0.357 0.052 | 1.37 | Bi2 | 2.61 |
| Sb22 | 0.67 | 0.407 0.643 0.354 | 1.43 | Bi1 | 2.70 |
| Sb12 | 0.66 | 0.389 0.357 0.052 | 1.34 | Tl1 | 2.59 |
| Sb1 | 0.65 | 0.889 0.625 0.375 | 1.37 | Bi1 | 2.51 |
| Sb19 | 0.65 | 0.148 0.107 0.844 | 1.35 | Sb3 | 2.68 |
| Sb21 | 0.65 | 0.648 0.107 0.844 | 1.34 | Sb26 | 2.67 |

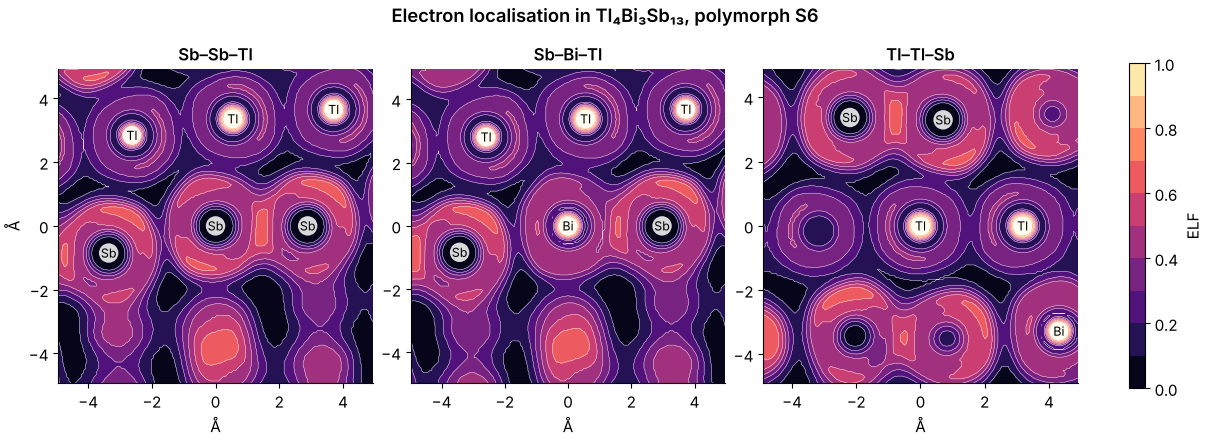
The electron localisation function of the valence electrons in planes through Sb–Sb–Tl, Sb–Bi–Tl and Tl–Tl–Sb. Atoms within 0.35 Å of a plane are labelled, and values inside their cores mean nothing. Any specks or ragged edges where the density is low are numerical noise.

VASP averages an electron's electrostatic energy in the smooth density over a small sphere round each nucleus. Between atoms of one element, a lower energy tends to bind the core electrons more tightly. It isn't a core level, which also feels exchange and correlation, and the true shape of the atom's own shells inside its sphere. So calculated core levels can split by more or less. These are VASP's values in eV, with the atoms in order of atomic number.

```
 average (electrostatic) potential at core
       1 -88.2468       2 -88.4178       3 -88.4141       4 -88.2279       5 -88.4074
       6 -88.4079       7 -88.3886       8 -88.3856       9 -88.2690      10 -88.4191
      11 -88.2681      12 -88.2450      13 -88.2033      14 -88.4244      15 -88.2799
      16 -88.4255      17 -88.4203      18 -88.4000      19 -88.4035      20 -88.4072
      21 -88.4002      22 -88.2298      23 -88.4109      24 -88.2361      25 -88.2775
      26 -88.4160      27 -55.2107      28 -55.2177      29 -55.2072      30 -55.2283
      31 -55.2110      32 -55.2197      33 -55.2137      34 -55.2172      35 -62.5626
      36 -62.5723      37 -62.5293      38 -62.5515      39 -62.5617      40 -62.5305
```

| Site | Energy at the core (eV) | Below the element's mean (eV) | Madelung potential of the Bader charges (V) |
| --- | --- | --- | --- |
| Tl1 | -55.211 | 0.00 | +0.35 |
| Tl2 | -55.218 | 0.00 | +0.35 |
| Tl3 | -55.207 | -0.01 | +0.36 |
| Tl4 | -55.228 | +0.01 | +0.51 |
| Tl5 | -55.211 | 0.00 | +0.68 |
| Tl6 | -55.220 | 0.00 | +0.53 |
| Tl7 | -55.214 | 0.00 | +0.66 |
| Tl8 | -55.217 | 0.00 | +0.36 |
| Bi1 | -62.563 | +0.01 | -0.33 |
| Bi2 | -62.572 | +0.02 | -0.40 |
| Bi3 | -62.529 | -0.02 | -0.12 |
| Bi4 | -62.551 | 0.00 | -0.30 |
| Bi5 | -62.562 | +0.01 | -0.33 |
| Bi6 | -62.531 | -0.02 | -0.10 |
| Sb1 | -88.247 | -0.10 | +0.98 |
| Sb2 | -88.418 | +0.07 | -0.69 |
| Sb3 | -88.414 | +0.07 | -0.70 |
| Sb4 | -88.228 | -0.12 | +0.39 |
| Sb5 | -88.407 | +0.06 | -0.80 |
| Sb6 | -88.408 | +0.06 | -0.81 |
| Sb7 | -88.389 | +0.04 | -0.49 |
| Sb8 | -88.386 | +0.04 | -0.48 |
| Sb9 | -88.269 | -0.08 | +0.90 |
| Sb10 | -88.419 | +0.07 | -0.70 |
| Sb11 | -88.268 | -0.08 | +0.89 |
| Sb12 | -88.245 | -0.10 | +0.99 |
| Sb13 | -88.203 | -0.14 | +0.47 |
| Sb14 | -88.424 | +0.08 | -0.70 |
| Sb15 | -88.280 | -0.07 | +0.87 |
| Sb16 | -88.425 | +0.08 | -0.70 |
| Sb17 | -88.420 | +0.07 | -0.72 |
| Sb18 | -88.400 | +0.05 | – |
| Sb19 | -88.403 | +0.06 | -0.51 |
| Sb20 | -88.407 | +0.06 | -0.55 |
| Sb21 | -88.400 | +0.05 | – |
| Sb22 | -88.230 | -0.12 | +1.00 |
| Sb23 | -88.411 | +0.06 | -0.70 |
| Sb24 | -88.236 | -0.11 | +1.01 |
| Sb25 | -88.278 | -0.07 | +0.86 |
| Sb26 | -88.416 | +0.07 | -0.69 |

The Madelung potentials are Ewald sums over point charges at the other nuclei. A higher one binds electrons more tightly, but it leaves out the atom's own charge and the shapes of its neighbours, so it need not follow small shifts. Their energy, E = ½ Σ qV, is -0.01 eV per atom with the Bader charges.

## Thermal expansion and heat capacity of polymorph S6

The phonons here are calculated in the learned interatomic potential that was used for the structure search.

A harmonic crystal doesn't expand. A real one does because its frequencies change with strain, so that straining it can lower the phonons' free energy at the cost of some elastic energy. Two routes are taken. The first expands to first order about the static structure, which gives every direction. The second finds the least of the free energy over several volumes, which also gives the bulk modulus against temperature, but it keeps the static shape of the cell at each volume. Neither includes the change of frequency that the phonons' own amplitudes bring.

Polymorph S6's values are those of ordering S6 (P1, 40 atoms) alone. It stands for 100% of the weight at 300 K, which is its own and that of any other orderings that weren't calculated and are assigned to it. It is periodic, so disorder among the sites isn't included.

### Polymorph S6

The ordering (P1, 40 atoms) was taken from DFT and relaxed again in the learned potential, since phonons need a structure at rest in the forces that are used. Its volume went from 31.242 to 29.939 Å³ per atom, a change of −4.2%, and the furthest that an atom moved within the cell was 0.124 Å. The conventional cell is then a = 8.686, b = 9.069 and c = 15.213 Å, with α = 87.9°, β = 89.6° and γ = 89.7°.

The force constants come from moving each of the 40 atoms of the primitive cell by ±0.02 Å along three axes, in a supercell of 240 atoms whose shortest repeat is 19.5 Å. On a mesh of 10×8×6 wave vectors, which avoids Γ, the frequencies reach 4.76 THz and average 2.47 THz. The lowest is 0.10 THz, so none is imaginary.

The mesh's modes are spread as follows, per atom of the crystal. Each mode is divided among the elements by their shares of its kinetic energy.

| Frequency (THz) | All | Sb | Tl | Bi |
| --- | --- | --- | --- | --- |
| 0.00 to 0.16 | 0.0006 | 0.0003 | 0.0002 | 0.0001 |
| 0.16 to 0.32 | 0.0051 | 0.0017 | 0.0027 | 0.0007 |
| 0.32 to 0.48 | 0.0218 | 0.0048 | 0.0149 | 0.0020 |
| 0.48 to 0.63 | 0.0393 | 0.0081 | 0.0268 | 0.0044 |
| 0.63 to 0.79 | 0.0659 | 0.0154 | 0.0396 | 0.0110 |
| 0.79 to 0.95 | 0.1265 | 0.0242 | 0.0754 | 0.0268 |
| 0.95 to 1.11 | 0.1348 | 0.0376 | 0.0698 | 0.0274 |
| 1.11 to 1.27 | 0.1588 | 0.0575 | 0.0583 | 0.0430 |
| 1.27 to 1.43 | 0.1628 | 0.0683 | 0.0532 | 0.0414 |
| 1.43 to 1.59 | 0.1455 | 0.0771 | 0.0351 | 0.0334 |
| 1.59 to 1.74 | 0.1722 | 0.1034 | 0.0297 | 0.0392 |
| 1.74 to 1.90 | 0.1827 | 0.1124 | 0.0312 | 0.0391 |
| 1.90 to 2.06 | 0.1655 | 0.0980 | 0.0330 | 0.0345 |
| 2.06 to 2.22 | 0.1415 | 0.0904 | 0.0268 | 0.0243 |
| 2.22 to 2.38 | 0.1473 | 0.1034 | 0.0214 | 0.0225 |
| 2.38 to 2.54 | 0.1067 | 0.0764 | 0.0172 | 0.0131 |
| 2.54 to 2.70 | 0.0732 | 0.0518 | 0.0166 | 0.0048 |
| 2.70 to 2.85 | 0.0280 | 0.0036 | 0.0237 | 0.0008 |
| 2.85 to 3.01 | 0.0292 | 0.0051 | 0.0224 | 0.0017 |
| 3.01 to 3.17 | 0.0097 | 0.0070 | 0.0001 | 0.0026 |
| 3.17 to 3.33 | 0.0746 | 0.0562 | 0.0006 | 0.0178 |
| 3.33 to 3.49 | 0.1381 | 0.1130 | 0.0006 | 0.0245 |
| 3.49 to 3.65 | 0.0986 | 0.0821 | 0.0003 | 0.0162 |
| 3.65 to 3.81 | 0.1171 | 0.1096 | 0.0002 | 0.0073 |
| 3.81 to 3.96 | 0.1678 | 0.1614 | 0.0002 | 0.0062 |
| 3.96 to 4.12 | 0.1641 | 0.1614 | 0.0001 | 0.0025 |
| 4.12 to 4.28 | 0.1675 | 0.1655 | 0.0001 | 0.0019 |
| 4.28 to 4.44 | 0.0932 | 0.0925 | 0.0000 | 0.0007 |
| 4.44 to 4.60 | 0.0438 | 0.0437 | 0.0000 | 0.0001 |
| 4.60 to 4.76 | 0.0182 | 0.0182 | 0.0000 | 0.0000 |

#### Heat capacity and entropy

With x = hν/kT, a mode adds k·x²eˣ/(eˣ − 1)² to the heat capacity, k[x/(eˣ − 1) − ln(1 − e⁻ˣ)] to the entropy, and hν/2 + kT ln(1 − e⁻ˣ) to the free energy. These are averaged over the mesh, and given per atom. The mean square frequency is 7.50 THz², which corresponds to a Debye temperature of (h/k)·√(5⟨ν²⟩/3) = 170 K.

| T (K) | Free energy (meV) | Energy (meV) | Entropy (k) | Cv (k) | Cv (J/(g K)) |
| --- | --- | --- | --- | --- | --- |
| 0 | 15.31 | 15.31 | 0.0000 | 0.0000 | 0.0000 |
| 30 | 14.69 | 16.53 | 0.7108 | 1.1977 | 0.0658 |
| 40 | 13.91 | 17.74 | 1.1137 | 1.6058 | 0.0882 |
| 50 | 12.78 | 19.27 | 1.5072 | 1.9184 | 0.1054 |
| 75 | 8.55 | 23.98 | 2.3865 | 2.3923 | 0.1314 |
| 100 | 2.61 | 29.41 | 3.1101 | 2.6236 | 0.1441 |
| 125 | −4.76 | 35.20 | 3.7102 | 2.7474 | 0.1509 |
| 150 | −13.31 | 41.21 | 4.2180 | 2.8198 | 0.1549 |
| 200 | −33.34 | 53.54 | 5.0411 | 2.8958 | 0.1591 |
| 250 | −56.51 | 66.11 | 5.6917 | 2.9325 | 0.1611 |
| 300 | −82.22 | 78.79 | 6.2283 | 2.9528 | 0.1622 |
| 350 | −110.07 | 91.54 | 6.6845 | 2.9652 | 0.1629 |
| 400 | −139.74 | 104.34 | 7.0810 | 2.9732 | 0.1633 |
| 450 | −171.02 | 117.16 | 7.4315 | 2.9788 | 0.1636 |
| 500 | −203.73 | 130.00 | 7.7456 | 2.9828 | 0.1638 |
| 600 | −272.89 | 155.73 | 8.2899 | 2.9880 | 0.1641 |
| 700 | −346.36 | 181.50 | 8.7508 | 2.9912 | 0.1643 |
| 800 | −423.53 | 207.28 | 9.1503 | 2.9933 | 0.1644 |
| 900 | −503.93 | 233.08 | 9.5030 | 2.9947 | 0.1645 |
| 1000 | −587.21 | 258.89 | 9.8186 | 2.9957 | 0.1646 |

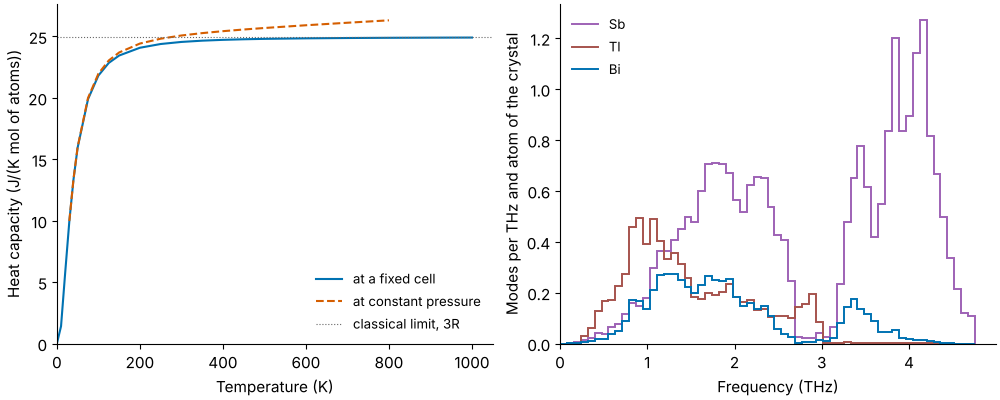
The lattice's heat capacity in S6 (left), and the density of the phonons from which it comes, divided among the elements by their shares of each mode's kinetic energy (right). The curve at constant pressure ends before the strain from warming passes 1.7% in the mean or 3% in one direction.

#### Stiffness

The cell was strained by ±0.6% in each of the six Voigt directions, with shears as engineering strains, and its atoms were relaxed each time. x, y and z are the Cartesian axes in which the conventional cell's unit vectors are a = (1.000, 0.000, 0.000), b = (0.005, 1.000, 0.000), c = (0.008, 0.037, 0.999). Stresses are in GPa, and positive in tension.

| Strain | xx | yy | zz | yz | xz | xy | Energy (meV/atom) | Largest shift (Å) |
| --- | --- | --- | --- | --- | --- | --- | --- | --- |
| +xx | 0.447 | 0.244 | 0.137 | −0.014 | 0.000 | −0.005 | 0.252 | 0.007 |
| −xx | −0.465 | −0.258 | −0.136 | 0.016 | 0.000 | 0.004 | 0.259 | 0.008 |
| +yy | 0.242 | 0.315 | 0.092 | −0.011 | 0.001 | −0.001 | 0.179 | 0.009 |
| −yy | −0.259 | −0.339 | −0.096 | 0.011 | −0.001 | 0.000 | 0.188 | 0.010 |
| +zz | 0.134 | 0.092 | 0.456 | −0.021 | −0.005 | −0.014 | 0.258 | 0.020 |
| −zz | −0.140 | −0.097 | −0.483 | 0.019 | 0.005 | 0.015 | 0.268 | 0.026 |
| +yz | −0.015 | −0.012 | −0.022 | 0.055 | −0.008 | −0.003 | 0.031 | 0.013 |
| −yz | 0.014 | 0.010 | 0.018 | −0.055 | 0.007 | 0.002 | 0.031 | 0.011 |
| +xz | 0.000 | 0.001 | −0.006 | −0.007 | 0.062 | −0.016 | 0.035 | 0.010 |
| −xz | 0.000 | −0.001 | 0.004 | 0.008 | −0.062 | 0.016 | 0.035 | 0.009 |
| +xy | −0.011 | −0.007 | −0.016 | −0.004 | −0.016 | 0.281 | 0.158 | 0.012 |
| −xy | −0.001 | −0.006 | 0.011 | 0.002 | 0.016 | −0.283 | 0.159 | 0.012 |

Each column of the stiffness is the difference between two such stresses over 0.012. So C₁₁ = (0.447 − (−0.465))/0.012 = 76.0 GPa. Making the matrix symmetric and giving it the relaxed structure's symmetry changes no entry by more than 0.1 GPa.

| C (GPa) | xx | yy | zz | yz | xz | xy |
| --- | --- | --- | --- | --- | --- | --- |
| xx | 76.0 | 41.8 | 22.7 | −2.5 | 0.0 | −0.8 |
| yy | 41.8 | 54.6 | 15.7 | −1.8 | 0.2 | −0.1 |
| zz | 22.7 | 15.7 | 78.2 | −3.3 | −0.9 | −2.3 |
| yz | −2.5 | −1.8 | −3.3 | 9.2 | −1.3 | −0.5 |
| xz | 0.0 | 0.2 | −0.9 | −1.3 | 10.4 | −2.7 |
| xy | −0.8 | −0.1 | −2.3 | −0.5 | −2.7 | 47.0 |

Its least eigenvalue is 8.1 GPa, so it resists every strain. Its inverse is the compliance S, and one over the sum of S's upper left nine entries is the static bulk modulus under even pressure, 38.3 GPa.

#### Grüneisen parameters

The force constants were calculated again in each of the twelve strained cells. A mode with eigenvector e and angular frequency ω then has γᵢ = −⟨e|∂D/∂εᵢ|e⟩/(2ω²) = −∂ln ω/∂εᵢ, where D is the dynamical matrix, and its volume parameter is the mean of γ along x, y and z. The optical modes at Γ are these. Modes within 0.005 THz share their mean.

| Mode | THz | Mostly | γ xx | γ yy | γ zz | γ volume |
| --- | --- | --- | --- | --- | --- | --- |
| 4 | 0.31 | Tl 72% | −5.07 | −2.40 | 4.99 | −0.83 |
| 5 | 0.43 | Tl 70% | −1.30 | −0.22 | 4.27 | 0.92 |
| 6 | 0.62 | Sb 43% | −1.73 | 2.74 | 3.27 | 1.43 |
| 7 | 0.67 | Tl 69% | 1.85 | 1.53 | −5.52 | −0.71 |
| 8 | 0.74 | Sb 44% | −0.46 | 0.51 | 2.42 | 0.83 |
| 9 | 0.80 | Tl 64% | −2.47 | 0.31 | 7.88 | 1.91 |
| 10 | 0.84 | Tl 63% | −1.01 | −0.77 | 3.48 | 0.57 |
| 11 | 0.87 | Tl 65% | 0.10 | −0.29 | 5.44 | 1.75 |
| 12 | 0.92 | Tl 75% | 0.43 | 2.20 | 1.61 | 1.41 |
| 13 | 0.99 | Tl 54% | 0.91 | 0.82 | 0.57 | 0.77 |
| 14 | 1.01 | Sb 45% | −0.50 | 0.39 | 1.16 | 0.35 |
| 15 | 1.02 | Tl 47% | 0.64 | 0.47 | 0.33 | 0.48 |
| 16 | 1.05 | Tl 74% | 1.08 | 0.47 | 1.41 | 0.99 |
| 17 | 1.05 | Sb 39% | 1.08 | 0.47 | 1.41 | 0.99 |
| 18 | 1.07 | Tl 44% | −0.60 | −0.20 | 2.07 | 0.42 |
| 19 | 1.08 | Tl 65% | 1.14 | 0.56 | 1.68 | 1.13 |
| 20 | 1.12 | Sb 42% | −0.91 | −0.79 | 0.57 | −0.38 |
| 21 | 1.17 | Sb 47% | −0.64 | −0.56 | 1.26 | 0.02 |
| 22 | 1.18 | Sb 47% | −1.25 | −0.17 | 0.12 | −0.43 |
| 23 | 1.21 | Tl 44% | −0.29 | 0.31 | 2.23 | 0.75 |
| 24 | 1.25 | Tl 88% | 1.81 | 3.00 | 2.27 | 2.36 |
| 25 | 1.29 | Sb 79% | −0.07 | 0.13 | −0.74 | −0.23 |
| 26 | 1.32 | Sb 50% | 1.13 | 1.22 | 3.10 | 1.82 |
| 27 | 1.34 | Sb 56% | 1.06 | 0.52 | 1.96 | 1.18 |
| 28 | 1.38 | Tl 56% | 2.05 | 1.34 | 2.70 | 2.03 |
| 29 | 1.39 | Tl 43% | 1.48 | 0.88 | 2.63 | 1.66 |
| 30 | 1.42 | Sb 46% | 1.53 | 1.40 | 2.07 | 1.67 |
| 31 | 1.46 | Tl 60% | 1.07 | 1.03 | 3.70 | 1.93 |
| 32 | 1.50 | Bi 41% | 0.87 | 0.82 | 2.49 | 1.39 |
| 33 | 1.51 | Sb 49% | 0.70 | 0.80 | 3.16 | 1.55 |
| 34 | 1.57 | Bi 47% | 1.11 | 0.88 | 2.39 | 1.46 |
| 35 | 1.59 | Bi 44% | 0.80 | 0.91 | 2.06 | 1.26 |
| 36 | 1.63 | Sb 65% | 0.08 | 0.82 | 1.12 | 0.67 |
| 37 | 1.65 | Sb 51% | 0.48 | 1.01 | 2.50 | 1.33 |
| 38 | 1.66 | Sb 64% | 0.48 | 1.01 | 2.50 | 1.33 |
| 39 | 1.68 | Sb 61% | 0.55 | 1.15 | 2.49 | 1.40 |
| 40 | 1.70 | Sb 67% | 0.24 | 0.28 | 1.10 | 0.54 |
| 41 | 1.73 | Sb 46% | 0.83 | 1.17 | 1.64 | 1.21 |
| 42 | 1.79 | Sb 66% | 2.17 | 3.34 | 0.90 | 2.14 |
| 43 | 1.83 | Sb 93% | 3.27 | 5.08 | −0.13 | 2.74 |
| 44 | 1.84 | Sb 69% | 1.67 | 2.88 | 1.56 | 2.04 |
| 45 | 1.84 | Sb 64% | 1.31 | 1.97 | 0.10 | 1.13 |
| 46 | 1.85 | Sb 94% | 1.31 | 1.97 | 0.10 | 1.13 |
| 47 | 1.86 | Sb 77% | 1.10 | 1.54 | 0.08 | 0.91 |
| 48 | 1.91 | Tl 44% | 1.35 | 1.61 | 2.04 | 1.67 |
| 49 | 1.93 | Sb 57% | 1.74 | 2.10 | 1.52 | 1.79 |
| 50 | 1.94 | Sb 70% | 1.59 | 2.08 | 1.93 | 1.86 |
| 51 | 1.99 | Sb 89% | 4.18 | 6.18 | −0.59 | 3.26 |
| 52 | 2.03 | Tl 58% | 2.36 | 2.96 | 1.08 | 2.13 |
| 53 | 2.08 | Tl 64% | 2.27 | 3.18 | 1.28 | 2.24 |
| 54 | 2.12 | Bi 46% | 2.65 | 2.99 | 1.12 | 2.26 |
| 55 | 2.14 | Tl 41% | 2.80 | 3.04 | 1.48 | 2.44 |
| 56 | 2.15 | Sb 67% | 1.46 | 1.32 | 2.07 | 1.62 |
| 57 | 2.18 | Tl 68% | 2.95 | 2.55 | 1.13 | 2.21 |
| 58 | 2.19 | Tl 50% | 2.78 | 2.26 | 1.72 | 2.26 |
| 59 | 2.20 | Sb 90% | 1.12 | 1.30 | 2.56 | 1.66 |
| 60 | 2.28 | Sb 71% | 2.86 | 5.73 | 0.73 | 3.11 |
| 61 | 2.29 | Sb 73% | 2.39 | 4.97 | 1.03 | 2.80 |
| 62 | 2.30 | Sb 75% | 1.34 | 1.71 | 3.32 | 2.12 |
| 63 | 2.34 | Sb 47% | 1.64 | 1.34 | 3.24 | 2.07 |
| 64 | 2.37 | Sb 75% | 2.17 | 2.72 | 2.55 | 2.48 |
| 65 | 2.38 | Sb 60% | 1.33 | 1.47 | 3.78 | 2.20 |
| 66 | 2.41 | Sb 83% | 3.06 | 3.76 | 1.13 | 2.65 |
| 67 | 2.43 | Sb 81% | 2.34 | 3.03 | 1.49 | 2.29 |
| 68 | 2.44 | Sb 72% | 2.19 | 2.96 | 1.94 | 2.36 |
| 69 | 2.46 | Sb 78% | 2.42 | 4.38 | 0.69 | 2.50 |
| 70 | 2.51 | Sb 76% | 3.32 | 3.66 | 0.16 | 2.38 |
| 71 | 2.57 | Sb 85% | 1.10 | 1.63 | 2.89 | 1.87 |
| 72 | 2.59 | Sb 91% | 2.40 | 2.88 | 1.01 | 2.10 |
| 73 | 2.59 | Sb 92% | 2.40 | 2.88 | 1.01 | 2.10 |
| 74 | 2.66 | Sb 82% | −0.02 | 0.08 | 4.38 | 1.48 |
| 75 | 2.75 | Sb 75% | 2.95 | −1.50 | −0.83 | 0.21 |
| 76 | 2.78 | Tl 47% | 2.78 | 0.80 | −0.73 | 0.95 |
| 77 | 2.87 | Tl 52% | 2.59 | 0.88 | 0.09 | 1.19 |
| 78 | 2.92 | Tl 91% | 2.61 | 2.71 | 0.39 | 1.90 |
| 79 | 3.20 | Sb 76% | 0.60 | −0.09 | −0.36 | 0.05 |
| 80 | 3.23 | Sb 70% | 2.16 | 1.50 | −0.34 | 1.11 |
| 81 | 3.26 | Sb 71% | 1.83 | 0.97 | −0.59 | 0.74 |
| 82 | 3.31 | Sb 74% | 1.53 | 0.75 | −0.52 | 0.59 |
| 83 | 3.33 | Sb 83% | 1.30 | 0.79 | −0.23 | 0.62 |
| 84 | 3.38 | Sb 78% | 2.18 | 1.02 | −0.36 | 0.95 |
| 85 | 3.43 | Sb 95% | 2.68 | −1.69 | −0.40 | 0.19 |
| 86 | 3.44 | Sb 92% | 2.23 | 0.72 | −0.17 | 0.93 |
| 87 | 3.47 | Sb 95% | 1.56 | 1.51 | −0.16 | 0.97 |
| 88 | 3.49 | Sb 94% | 1.45 | 1.32 | −0.22 | 0.85 |
| 89 | 3.52 | Sb 95% | 1.52 | 1.48 | 0.01 | 1.00 |
| 90 | 3.57 | Sb 99% | 2.96 | −0.92 | 0.07 | 0.70 |
| 91 | 3.63 | Sb 77% | 1.57 | 0.92 | 0.09 | 0.86 |
| 92 | 3.65 | Sb 82% | 2.28 | 0.75 | −0.15 | 0.96 |
| 93 | 3.66 | Sb 95% | 2.28 | 0.75 | −0.15 | 0.96 |
| 94 | 3.67 | Sb 98% | 2.51 | 0.53 | −0.50 | 0.84 |
| 95 | 3.69 | Sb 100% | 2.96 | 0.77 | −0.49 | 1.08 |
| 96 | 3.73 | Sb 97% | 1.36 | 1.37 | −0.03 | 0.90 |
| 97 | 3.74 | Sb 100% | 2.43 | 0.78 | −1.08 | 0.71 |
| 98 | 3.85 | Sb 99% | 1.26 | 1.61 | 0.14 | 1.00 |
| 99 | 3.89 | Sb 97% | 1.54 | 1.15 | −0.38 | 0.77 |
| 100 | 3.91 | Sb 93% | 1.49 | 0.96 | −0.19 | 0.75 |
| 101 | 3.92 | Sb 95% | 1.36 | 1.01 | 0.05 | 0.81 |
| 102 | 3.96 | Sb 94% | 1.30 | 1.01 | 0.33 | 0.88 |
| 103 | 3.99 | Sb 93% | 1.07 | 0.26 | −0.13 | 0.40 |
| 104 | 4.03 | Sb 95% | 1.08 | 0.10 | −0.18 | 0.33 |
| 105 | 4.06 | Sb 100% | 0.92 | 0.90 | −0.06 | 0.59 |
| 106 | 4.11 | Sb 100% | 1.00 | 1.09 | 0.05 | 0.71 |
| 107 | 4.12 | Sb 99% | 1.29 | 0.78 | 0.01 | 0.69 |
| 108 | 4.15 | Sb 100% | 0.69 | −1.10 | −1.11 | −0.51 |
| 109 | 4.18 | Sb 98% | 1.10 | −0.27 | −0.41 | 0.14 |
| 110 | 4.20 | Sb 98% | 0.97 | 0.48 | 0.05 | 0.50 |
| 111 | 4.22 | Sb 96% | 1.22 | 0.12 | −0.09 | 0.41 |
| 112 | 4.23 | Sb 99% | 1.48 | 0.40 | 0.03 | 0.64 |
| 113 | 4.25 | Sb 100% | 1.63 | 0.34 | −0.09 | 0.63 |
| 114 | 4.27 | Sb 100% | 1.15 | 0.17 | −0.16 | 0.39 |
| 115 | 4.30 | Sb 94% | 1.12 | 0.33 | −0.19 | 0.42 |
| 116 | 4.36 | Sb 100% | 1.30 | 0.31 | −0.28 | 0.44 |
| 117 | 4.37 | Sb 100% | 1.30 | 0.31 | −0.28 | 0.44 |
| 118 | 4.43 | Sb 100% | 1.35 | 0.63 | −0.11 | 0.63 |
| 119 | 4.63 | Sb 100% | 1.48 | −0.02 | −0.14 | 0.44 |
| 120 | 4.74 | Sb 100% | 1.45 | 0.12 | −0.26 | 0.43 |

Over the whole mesh, with the branches numbered by frequency at each wave vector:

| Branch | Range (THz) | Mean γ | Its standard deviation | Heat capacity at 300 K (k) | Mostly |
| --- | --- | --- | --- | --- | --- |
| 1 | 0.10 to 0.59 | 0.74 | 0.70 | 1.000 | Tl 82% |
| 2 | 0.15 to 0.73 | 0.94 | 0.95 | 0.999 | Tl 65% |
| 3 | 0.26 to 0.78 | 1.21 | 0.76 | 0.999 | Tl 62% |
| 4 | 0.32 to 0.85 | 1.40 | 0.60 | 0.999 | Tl 66% |
| 5 | 0.43 to 0.87 | 1.46 | 0.58 | 0.999 | Tl 54% |
| 6 | 0.61 to 0.89 | 1.56 | 0.58 | 0.999 | Tl 53% |
| 7 | 0.69 to 0.92 | 1.58 | 0.61 | 0.999 | Tl 57% |
| 8 | 0.73 to 0.97 | 1.78 | 0.53 | 0.998 | Tl 58% |
| 9 | 0.81 to 0.99 | 1.81 | 0.48 | 0.998 | Tl 63% |
| 10 | 0.83 to 1.03 | 1.74 | 0.49 | 0.998 | Tl 56% |
| 11 | 0.86 to 1.07 | 1.65 | 0.44 | 0.998 | Tl 58% |
| 12 | 0.90 to 1.09 | 1.64 | 0.47 | 0.998 | Tl 57% |
| 13 | 0.97 to 1.11 | 1.56 | 0.52 | 0.998 | Tl 56% |
| 14 | 1.00 to 1.12 | 1.49 | 0.50 | 0.998 | Tl 53% |
| 15 | 1.02 to 1.16 | 1.45 | 0.54 | 0.998 | Tl 47% |
| 16 | 1.04 to 1.17 | 1.48 | 0.53 | 0.997 | Tl 45% |
| 17 | 1.05 to 1.19 | 1.47 | 0.54 | 0.997 | Tl 42% |
| 18 | 1.07 to 1.24 | 1.44 | 0.55 | 0.997 | Tl 38% |
| 19 | 1.09 to 1.26 | 1.34 | 0.55 | 0.997 | Sb 38% |
| 20 | 1.10 to 1.28 | 1.36 | 0.54 | 0.997 | Sb 39% |
| 21 | 1.14 to 1.30 | 1.41 | 0.51 | 0.997 | Sb 39% |
| 22 | 1.17 to 1.32 | 1.48 | 0.49 | 0.997 | Sb 38% |
| 23 | 1.20 to 1.33 | 1.48 | 0.47 | 0.997 | Sb 39% |
| 24 | 1.20 to 1.35 | 1.62 | 0.42 | 0.996 | Sb 37% |
| 25 | 1.26 to 1.38 | 1.62 | 0.46 | 0.996 | Sb 38% |
| 26 | 1.28 to 1.40 | 1.66 | 0.38 | 0.996 | Sb 39% |
| 27 | 1.30 to 1.45 | 1.53 | 0.43 | 0.996 | Sb 43% |
| 28 | 1.32 to 1.50 | 1.54 | 0.49 | 0.996 | Sb 49% |
| 29 | 1.35 to 1.52 | 1.49 | 0.50 | 0.996 | Sb 50% |
| 30 | 1.36 to 1.56 | 1.54 | 0.43 | 0.996 | Sb 53% |
| 31 | 1.38 to 1.58 | 1.52 | 0.48 | 0.995 | Sb 53% |
| 32 | 1.42 to 1.61 | 1.55 | 0.44 | 0.995 | Sb 51% |
| 33 | 1.45 to 1.63 | 1.49 | 0.48 | 0.995 | Sb 55% |
| 34 | 1.47 to 1.64 | 1.55 | 0.46 | 0.995 | Sb 54% |
| 35 | 1.50 to 1.67 | 1.60 | 0.50 | 0.995 | Sb 53% |
| 36 | 1.53 to 1.69 | 1.55 | 0.53 | 0.994 | Sb 55% |
| 37 | 1.56 to 1.70 | 1.53 | 0.65 | 0.994 | Sb 61% |
| 38 | 1.58 to 1.76 | 1.60 | 0.52 | 0.994 | Sb 60% |
| 39 | 1.61 to 1.79 | 1.69 | 0.46 | 0.994 | Sb 60% |
| 40 | 1.63 to 1.82 | 1.75 | 0.48 | 0.994 | Sb 62% |
| 41 | 1.65 to 1.84 | 1.77 | 0.42 | 0.994 | Sb 61% |
| 42 | 1.67 to 1.85 | 1.83 | 0.53 | 0.993 | Sb 62% |
| 43 | 1.70 to 1.86 | 1.88 | 0.49 | 0.993 | Sb 60% |
| 44 | 1.72 to 1.88 | 1.80 | 0.41 | 0.993 | Sb 61% |
| 45 | 1.73 to 1.90 | 1.76 | 0.43 | 0.993 | Sb 60% |
| 46 | 1.75 to 1.94 | 1.66 | 0.51 | 0.993 | Sb 60% |
| 47 | 1.77 to 1.94 | 1.71 | 0.51 | 0.993 | Sb 59% |
| 48 | 1.79 to 1.96 | 1.76 | 0.45 | 0.993 | Sb 58% |
| 49 | 1.81 to 1.99 | 1.77 | 0.48 | 0.992 | Sb 60% |
| 50 | 1.82 to 2.00 | 1.85 | 0.46 | 0.992 | Sb 58% |
| 51 | 1.84 to 2.04 | 1.86 | 0.49 | 0.992 | Sb 63% |
| 52 | 1.85 to 2.07 | 1.87 | 0.37 | 0.992 | Sb 58% |
| 53 | 1.88 to 2.11 | 1.97 | 0.32 | 0.992 | Sb 57% |
| 54 | 1.91 to 2.14 | 2.03 | 0.39 | 0.991 | Sb 60% |
| 55 | 1.93 to 2.17 | 2.05 | 0.38 | 0.991 | Sb 59% |
| 56 | 1.95 to 2.19 | 2.10 | 0.36 | 0.991 | Sb 62% |
| 57 | 1.97 to 2.20 | 2.17 | 0.31 | 0.991 | Sb 62% |
| 58 | 2.00 to 2.24 | 2.20 | 0.38 | 0.990 | Sb 68% |
| 59 | 2.02 to 2.26 | 2.21 | 0.33 | 0.990 | Sb 66% |
| 60 | 2.05 to 2.28 | 2.17 | 0.36 | 0.990 | Sb 69% |
| 61 | 2.06 to 2.30 | 2.14 | 0.25 | 0.990 | Sb 68% |
| 62 | 2.10 to 2.31 | 2.14 | 0.25 | 0.989 | Sb 68% |
| 63 | 2.12 to 2.34 | 2.18 | 0.25 | 0.989 | Sb 69% |
| 64 | 2.17 to 2.36 | 2.21 | 0.25 | 0.989 | Sb 71% |
| 65 | 2.19 to 2.38 | 2.18 | 0.23 | 0.989 | Sb 74% |
| 66 | 2.21 to 2.40 | 2.06 | 0.27 | 0.988 | Sb 74% |
| 67 | 2.29 to 2.44 | 1.97 | 0.27 | 0.988 | Sb 71% |
| 68 | 2.33 to 2.47 | 1.91 | 0.25 | 0.988 | Sb 68% |
| 69 | 2.37 to 2.52 | 1.85 | 0.24 | 0.987 | Sb 70% |
| 70 | 2.42 to 2.59 | 1.87 | 0.25 | 0.987 | Sb 70% |
| 71 | 2.45 to 2.61 | 1.84 | 0.17 | 0.987 | Sb 72% |
| 72 | 2.47 to 2.63 | 1.85 | 0.17 | 0.986 | Sb 75% |
| 73 | 2.54 to 2.65 | 1.80 | 0.14 | 0.986 | Sb 72% |
| 74 | 2.60 to 2.70 | 1.62 | 0.14 | 0.985 | Sb 69% |
| 75 | 2.69 to 2.92 | 1.82 | 0.20 | 0.983 | Tl 88% |
| 76 | 2.73 to 2.98 | 1.87 | 0.27 | 0.983 | Tl 90% |
| 77 | 2.86 to 3.32 | 0.88 | 0.15 | 0.979 | Sb 73% |
| 78 | 2.91 to 3.36 | 0.78 | 0.27 | 0.978 | Sb 71% |
| 79 | 3.21 to 3.39 | 0.92 | 0.17 | 0.977 | Sb 75% |
| 80 | 3.24 to 3.42 | 0.84 | 0.14 | 0.977 | Sb 76% |
| 81 | 3.26 to 3.44 | 0.86 | 0.12 | 0.976 | Sb 78% |
| 82 | 3.32 to 3.46 | 0.83 | 0.16 | 0.976 | Sb 79% |
| 83 | 3.33 to 3.48 | 0.93 | 0.15 | 0.975 | Sb 81% |
| 84 | 3.38 to 3.49 | 0.96 | 0.16 | 0.975 | Sb 82% |
| 85 | 3.42 to 3.55 | 1.00 | 0.11 | 0.975 | Sb 85% |
| 86 | 3.44 to 3.58 | 0.93 | 0.17 | 0.974 | Sb 84% |
| 87 | 3.47 to 3.62 | 0.89 | 0.17 | 0.974 | Sb 86% |
| 88 | 3.48 to 3.67 | 0.81 | 0.13 | 0.973 | Sb 84% |
| 89 | 3.51 to 3.73 | 0.92 | 0.22 | 0.972 | Sb 86% |
| 90 | 3.56 to 3.75 | 0.89 | 0.17 | 0.972 | Sb 86% |
| 91 | 3.62 to 3.78 | 0.92 | 0.15 | 0.971 | Sb 92% |
| 92 | 3.65 to 3.81 | 0.86 | 0.13 | 0.971 | Sb 94% |
| 93 | 3.65 to 3.83 | 0.84 | 0.16 | 0.970 | Sb 95% |
| 94 | 3.67 to 3.85 | 0.79 | 0.12 | 0.970 | Sb 95% |
| 95 | 3.69 to 3.89 | 0.83 | 0.10 | 0.970 | Sb 95% |
| 96 | 3.71 to 3.92 | 0.80 | 0.09 | 0.969 | Sb 96% |
| 97 | 3.76 to 3.95 | 0.74 | 0.09 | 0.969 | Sb 97% |
| 98 | 3.83 to 3.98 | 0.72 | 0.12 | 0.968 | Sb 97% |
| 99 | 3.85 to 3.99 | 0.68 | 0.13 | 0.968 | Sb 97% |
| 100 | 3.87 to 4.02 | 0.68 | 0.12 | 0.968 | Sb 98% |
| 101 | 3.89 to 4.04 | 0.68 | 0.14 | 0.967 | Sb 98% |
| 102 | 3.92 to 4.04 | 0.62 | 0.13 | 0.967 | Sb 98% |
| 103 | 3.94 to 4.07 | 0.53 | 0.09 | 0.966 | Sb 97% |
| 104 | 3.98 to 4.08 | 0.54 | 0.10 | 0.966 | Sb 98% |
| 105 | 4.01 to 4.10 | 0.56 | 0.10 | 0.965 | Sb 98% |
| 106 | 4.05 to 4.13 | 0.58 | 0.08 | 0.965 | Sb 98% |
| 107 | 4.07 to 4.18 | 0.60 | 0.14 | 0.965 | Sb 99% |
| 108 | 4.09 to 4.19 | 0.54 | 0.20 | 0.964 | Sb 99% |
| 109 | 4.11 to 4.21 | 0.56 | 0.13 | 0.964 | Sb 99% |
| 110 | 4.14 to 4.23 | 0.52 | 0.12 | 0.964 | Sb 99% |
| 111 | 4.15 to 4.24 | 0.53 | 0.12 | 0.963 | Sb 99% |
| 112 | 4.16 to 4.25 | 0.50 | 0.09 | 0.963 | Sb 99% |
| 113 | 4.18 to 4.31 | 0.47 | 0.10 | 0.963 | Sb 99% |
| 114 | 4.20 to 4.32 | 0.47 | 0.14 | 0.962 | Sb 99% |
| 115 | 4.22 to 4.37 | 0.52 | 0.10 | 0.961 | Sb 98% |
| 116 | 4.24 to 4.38 | 0.49 | 0.15 | 0.961 | Sb 100% |
| 117 | 4.34 to 4.49 | 0.59 | 0.08 | 0.960 | Sb 100% |
| 118 | 4.37 to 4.58 | 0.53 | 0.13 | 0.959 | Sb 100% |
| 119 | 4.41 to 4.63 | 0.53 | 0.08 | 0.957 | Sb 100% |
| 120 | 4.44 to 4.76 | 0.52 | 0.06 | 0.956 | Sb 100% |

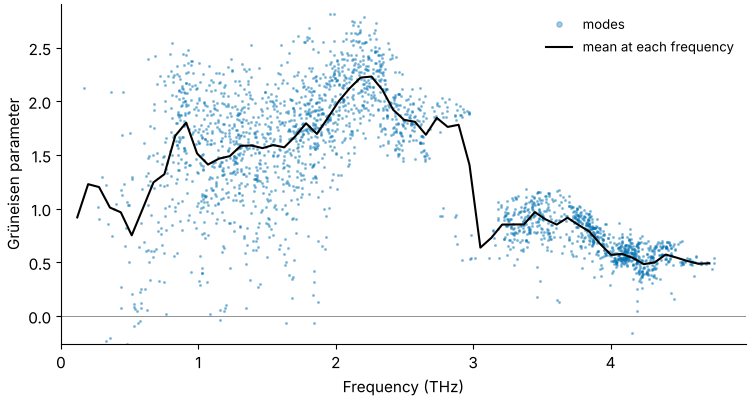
The volume Grüneisen parameters of 2,500 modes of S6 picked at random from the mesh, of which 19 lie outside the plot. A positive one softens as the crystal swells. Modes with a negative one hold 0.7% of the heat capacity at 300 K.

#### Expansion to first order

Warming at a fixed cell builds up a thermal pressure, positive in compression, whose slope with temperature is Σ c·γᵢ/V over the modes, where c is a mode's heat capacity. Letting the cell yield turns that into α = S·Σ c·γ/V. At 300 K, Cv = 2.9528 k per atom and V = 29.939 Å³ per atom, so Cv/V = 1.3617 MPa/K.

| Direction | γ, weighted by heat capacity | Thermal pressure's slope (MPa/K) | α (10⁻⁶/K) |
| --- | --- | --- | --- |
| xx | 1.524 | 2.075 | 9.63 |
| yy | 1.504 | 2.049 | 27.93 |
| zz | 1.019 | 1.387 | 10.72 |
| yz | 0.081 | 0.111 | 26.17 |
| xz | 0.059 | 0.081 | 12.86 |
| xy | 0.125 | 0.170 | 5.37 |

The first three add up to a volume coefficient of 48.3×10⁻⁶/K, and the shears are engineering strains. The tensor's principal values are 1.1, 11.0, 36.1×10⁻⁶/K. Zero-point motion alone swells the static cell by 0.22% in volume. The heat capacity at constant pressure adds T·V·α·C·α, which is 0.0630 k per atom at 300 K.

| T (K) | γ = αBV/Cv | α along a (10⁻⁶/K) | along b | along c | α volume | Volume over the static one (%) | Cp (J/(K mol of atoms)) |
| --- | --- | --- | --- | --- | --- | --- | --- |
| 30 | 1.743 | −1.45 | 16.89 | 10.73 | 25.11 | 0.255 | 9.974 |
| 40 | 1.657 | 0.09 | 21.05 | 12.04 | 32.00 | 0.284 | 13.384 |
| 50 | 1.583 | 1.82 | 23.43 | 12.48 | 36.52 | 0.318 | 16.002 |
| 75 | 1.474 | 5.09 | 26.01 | 12.49 | 42.40 | 0.418 | 19.992 |
| 100 | 1.424 | 6.89 | 26.93 | 12.28 | 44.94 | 0.527 | 21.965 |
| 125 | 1.399 | 7.90 | 27.35 | 12.12 | 46.23 | 0.642 | 23.043 |
| 150 | 1.385 | 8.50 | 27.57 | 12.01 | 46.97 | 0.758 | 23.693 |
| 200 | 1.370 | 9.15 | 27.79 | 11.89 | 47.72 | 0.995 | 24.418 |
| 250 | 1.363 | 9.46 | 27.89 | 11.83 | 48.08 | 1.235 | 24.815 |
| 300 | 1.359 | 9.63 | 27.94 | 11.80 | 48.28 | 1.476 | 25.075 |
| 350 | 1.357 | 9.74 | 27.97 | 11.78 | 48.40 | 1.717 | 25.268 |
| 400 | 1.356 | 9.81 | 27.99 | 11.76 | 48.47 | 1.960 | 25.426 |
| 450 | 1.355 | 9.86 | 28.01 | 11.75 | 48.53 | 2.202 | 25.562 |
| 500 | 1.354 | 9.89 | 28.02 | 11.75 | 48.57 | 2.445 | 25.685 |
| 600 | 1.353 | 9.94 | 28.03 | 11.74 | 48.62 | 2.931 | 25.908 |
| 700 | 1.352 | 9.97 | 28.04 | 11.73 | 48.65 | 3.417 | 26.113 |
| 800 | 1.352 | 9.98 | 28.04 | 11.73 | 48.67 | 3.904 | 26.309 |

Under 30 K the mesh is too coarse for the few modes that count. By 900 K the strain from warming has passed 1.7% in the mean or 3% in one direction, and a theory of first order gives no value.

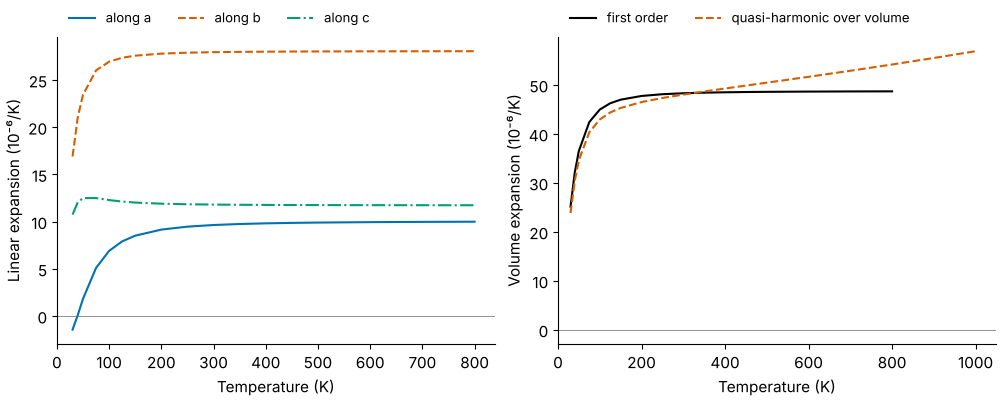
The coefficients of thermal expansion of S6, along the conventional cell's axes to first order (left) and of its volume (right). The first-order curves end before the strain from warming passes 1.7% in the mean or 3% in one direction. The quasi-harmonic curve ends where its least free energy leaves the volumes in the fit, or at 1,000 K.

#### The quasi-harmonic approximation over volume

At each of these volumes the cell's shape and the atoms were relaxed in the static potential, and the phonons were calculated again. Energies are in meV per atom, the static one being measured from the static minimum.

| Change (%) | Volume (Å³/atom) | Static energy | Static pressure (GPa) | Lowest mode (THz) | Mean (THz) | Phonons' free energy at 0 K | 300 K | 600 K | 900 K | In the fit |
| --- | --- | --- | --- | --- | --- | --- | --- | --- | --- | --- |
| −3.5 | 28.891 | 4.81 | 1.535 | 0.11 | 2.555 | 15.85 | −78.85 | −266.20 | −493.91 | yes |
| −2.0 | 29.340 | 1.51 | 0.829 | 0.11 | 2.518 | 15.62 | −80.23 | −268.92 | −497.99 | yes |
| −1.0 | 29.640 | 0.37 | 0.399 | 0.11 | 2.493 | 15.46 | −81.18 | −270.83 | −500.84 | yes |
| 0.0 | 29.939 | 0.00 | 0.000 | 0.10 | 2.467 | 15.31 | −82.22 | −272.89 | −503.93 | yes |
| 1.0 | 30.239 | 0.35 | −0.368 | 0.10 | 2.442 | 15.15 | −83.22 | −274.86 | −506.89 | yes |
| 2.0 | 30.538 | 1.36 | −0.709 | 0.10 | 2.419 | 15.00 | −84.22 | −276.86 | −509.88 | yes |
| 3.5 | 30.987 | 4.01 | −1.171 | 0.10 | 2.387 | 14.81 | −85.71 | −279.82 | −514.32 | yes |
| 5.0 | 31.436 | 7.88 | −1.584 | 0.10 | 2.359 | 14.63 | −87.06 | −282.50 | −518.33 | yes |
| 7.0 | 32.035 | 14.71 | −2.055 | 0.09 | 2.320 | 14.39 | −88.98 | −286.32 | −524.05 | yes |
| 9.5 | 32.783 | 25.46 | −2.532 | 0.09 | 2.281 | 14.15 | −91.02 | −290.37 | −530.13 | yes |

The static energy is fitted by a third-order Birch–Murnaghan curve, which gives the calculated pressures within 0.01 GPa, and the phonons' free energy by a parabola, which misses it at 300 K by at most 0.113 meV per atom. Their sum F is least at the equilibrium volume. There B = V·∂²F/∂V², α = (∂s/∂V)/B with s the entropy, and Cp = Cv + T·V·B·α².

| T (K) | Volume (Å³/atom) | B (GPa) | α volume (10⁻⁶/K) | The same to first order | Cp (J/(K mol of atoms)) |
| --- | --- | --- | --- | --- | --- |
| 0 | 30.0015 | 38.1 | 0.0 | 0.0 | 0.000 |
| 50 | 30.0278 | 37.8 | 34.6 | 36.5 | 16.031 |
| 75 | 30.0570 | 37.6 | 40.3 | 42.4 | 20.003 |
| 100 | 30.0881 | 37.3 | 42.9 | 44.9 | 21.962 |
| 125 | 30.1212 | 37.1 | 44.4 | 46.2 | 23.027 |
| 150 | 30.1543 | 36.9 | 45.3 | 47.0 | 23.667 |
| 200 | 30.2243 | 36.4 | 46.5 | 47.7 | 24.375 |
| 250 | 30.2954 | 35.9 | 47.3 | 48.1 | 24.758 |
| 300 | 30.3674 | 35.4 | 48.0 | 48.3 | 25.006 |
| 350 | 30.4404 | 34.9 | 48.6 | 48.4 | 25.190 |
| 400 | 30.5153 | 34.4 | 49.2 | 48.5 | 25.340 |
| 450 | 30.5912 | 33.9 | 49.8 | 48.5 | 25.471 |
| 500 | 30.6680 | 33.5 | 50.4 | 48.6 | 25.591 |
| 600 | 30.8247 | 32.5 | 51.6 | 48.6 | 25.813 |
| 700 | 30.9862 | 31.5 | 52.9 | 48.6 | 26.025 |
| 800 | 31.1526 | 30.6 | 54.1 | 48.7 | 26.236 |
| 900 | 31.3239 | 29.6 | 55.5 | none | 26.450 |
| 1000 | 31.5000 | 28.7 | 56.9 | none | 26.670 |

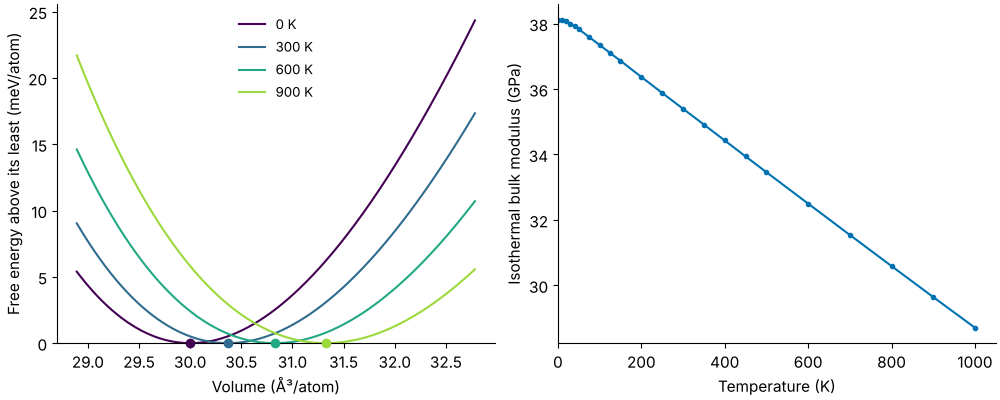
The fitted quasi-harmonic free energy of S6 against volume, each curve measured from its own lowest value, with a dot on each minimum that lies inside the range (left). The bulk modulus is the curvature at the minimum (right).

#### Error bars

The first-order calculation was repeated with a supercell of 160 atoms, a mesh of 6×6×4 and strains of ±1.0%. Its lowest mode is 0.18 THz. At 300 K the two runs give the following.

| Run | α along a (10⁻⁶/K) | along b | along c | α volume | γ = αBV/Cv | Static B (GPa) | Cp (J/(K mol of atoms)) | Entropy (J/(K mol of atoms)) |
| --- | --- | --- | --- | --- | --- | --- | --- | --- |
| Main | 9.63 | 27.94 | 11.80 | 48.28 | 1.36 | 38.34 | 25.07 | 51.78 |
| Repeated | 10.61 | 26.16 | 10.55 | 47.17 | 1.33 | 38.38 | 25.04 | 51.79 |

The fit over volume was repeated without an outer volume.

| Fit | B (GPa) | α volume (10⁻⁶/K) |
| --- | --- | --- |
| All volumes | 35.40 | 48.00 |
| Without the smallest | 35.72 | 48.53 |
| Without the largest | 34.94 | 48.85 |

| Value | Source | Arithmetic | Change |
| --- | --- | --- | --- |
| Volume expansion, first order (10⁻⁶/K) | supercell, mesh and strain | 47.17 − 48.28 | −1.11 |
| Volume expansion, first order (10⁻⁶/K) | the two theories | 48.00 − 48.28 | −0.28 |
| Volume expansion, quasi-harmonic over volume (10⁻⁶/K) | the two theories | 48.28 − 48.00 | 0.28 |
| Volume expansion, quasi-harmonic over volume (10⁻⁶/K) | the fit's range | 48.85 − 48.00 | 0.85 |
| Grüneisen parameter, αBV/Cv | supercell, mesh and strain | 1.33 − 1.36 | −0.03 |
| Grüneisen parameter, αBV/Cv | the two theories | −0.28 × 0.0282, which is BV/Cv in 10⁶ K | −0.01 |
| Cp (J/(K mol of atoms)) | supercell, mesh and strain | 25.04 − 25.07 | −0.03 |
| Cp (J/(K mol of atoms)) | the expansion's bar | 2 × 1.14/48.28 × 0.52, which is Cp − Cv | 0.02 |
| Vibrational entropy (J/(K mol of atoms)) | supercell, mesh and strain | 51.79 − 51.78 | 0.01 |
| Static bulk modulus (GPa) | supercell, mesh and strain | 38.38 − 38.34 | 0.04 |
| Bulk modulus, quasi-harmonic over volume (GPa) | the fit's range | 34.94 − 35.40 | −0.46 |

A value's bar is the root of the sum of the squares of its changes, and at least one in the last place that is printed.

### The polymorph's values

| At 300 K | Value | Error bar | The bar covers |
| --- | --- | --- | --- |
| Volume expansion, first order (10⁻⁶/K) | 48.3 | ±1.1 | supercell, mesh and strain; the two theories |
| Volume expansion, quasi-harmonic over volume (10⁻⁶/K) | 48.0 | ±0.9 | the two theories; the fit's range |
| Grüneisen parameter, αBV/Cv | 1.36 | ±0.03 | supercell, mesh and strain; the two theories |
| Cp (J/(K mol of atoms)) | 25.07 | ±0.04 | supercell, mesh and strain; the expansion's bar |
| Vibrational entropy (J/(K mol of atoms)) | 51.78 | ±0.01 | supercell, mesh and strain |
| Static bulk modulus (GPa) | 38.3 | ±0.1 | supercell, mesh and strain |
| Bulk modulus, quasi-harmonic over volume (GPa) | 35.4 | ±0.5 | the fit's range |
| Cp (J/(g K)) | 0.166 | ±0.001 | supercell, mesh and strain; the expansion's bar |
| Debye temperature of the hot limit, from the mean square frequency (K) | 170 | not calculated | nothing |

The linear expansion of S6 at 300 K, to first order and in 10⁻⁶/K, is:

| Run | Along a | Along b | Along c | Least principal value | Middle | Greatest |
| --- | --- | --- | --- | --- | --- | --- |
| Main | 9.6 | 27.9 | 11.8 | 1.1 | 11.0 | 36.1 |
| Repeated with other settings | 10.6 | 26.2 | 10.6 | 9.1 | 11.7 | 26.4 |

As a test, six supercells were drawn from the harmonic phonons' own distribution of displacements, with zero-point motion. This is the rms force that the harmonic constants miss in them, as a share of the whole, at the first of 100, 300 and 600 K where it passes 40%. A large share need not shift an element's mean frequency much.

| T (K) | All atoms of S6 | Sb | Tl | Bi |
| --- | --- | --- | --- | --- |
| 300 | 30% | 28% | 40% | 31% |
| 600 | 42% | 38% | 56% | 45% |

No bar covers anharmonicity beyond the quasi-harmonic level or the functional's error. In S6 42% of the rms force at 600 K isn't harmonic, so its values at that temperature and above are rough. For Tl in S6 40% of the rms force isn't harmonic at 300 K, so that element's motion is rough from there. Values above room temperature assume that the phase survives. The electrons' heat capacity is left out.

## Thermal conductivity of the lattice of polymorph S6

The phonons here are calculated in the learned interatomic potential that was used for the structure search.

Phonons carry heat in two ways. Each mode travels as a particle until it is scattered, which gives κ = Σ c·v·v·τ/V from its heat capacity c, group velocity v and lifetime τ. Where branches lie closer together than their widths, heat also passes between them like a wave. That second part, the coherence, comes from the terms of the Green–Kubo formula that join two different branches at one wave vector, each weighted by a Lorentzian of their difference in frequency with the sum of their widths. It is negligible in simple crystals, but its share grows with temperature, and it can dominate in large or soft cells. Both need the modes' widths, and so the cubic part of the energy.

Polymorph S6's values are those of ordering S6 (P1, 40 atoms) alone. It stands for 100% of the weight at 300 K, which is its own and that of any other orderings that weren't calculated and are assigned to it. It is periodic, so disorder among the sites isn't included.

### Polymorph S6

The structure (40 atoms in the primitive cell) is at rest in the potential, and its harmonic constants come from a supercell of 240 atoms.

#### How anharmonic it is

Six supercells were drawn at each temperature from the harmonic phonons' own distribution of displacements, with zero-point motion and without modes under 0.3 THz. The measure is the rms of the force that the harmonic constants miss, over the rms of the whole force. Perturbation theory is taken here to be rough where that passes 0.4.

| T (K) | All atoms | Sb | Tl | Bi |
| --- | --- | --- | --- | --- |
| 100 | 0.177 | 0.169 | 0.223 | 0.185 |
| 300 | 0.303 | 0.278 | 0.400 | 0.315 |
| 600 | 0.422 | 0.376 | 0.564 | 0.449 |

#### Third-order force constants

Each atom of the primitive cell was moved by ±0.03 Å along each axis, together with each atom within 6.64 Å of it, in a supercell of 160 atoms. That took 54,288 supercells. From the force F on a third atom, Φ = −[F(+,+) − F(+,−) − F(−,+) + F(−,−)]/(4h²), where h is the step. The constants were kept for the 27,034 ordered sets of three atoms, the first in the primitive cell, that all lie within that range of one another. They should not depend on the order of the three, and averaging over the orders changed them by 3.45%. They should also sum to zero over any one atom, since moving the whole crystal costs nothing. The cut-off breaks that rule slightly, and restoring it changed them by 3.29%.

#### Widths

A mode decays into two others, or merges with one, at a rate given by the golden rule, and its width is that rate over 2π. The sum runs over a mesh of 108 wave vectors, of which 56 are distinct, with tetrahedra for the conservation of energy. Natural isotopes add a width that doesn't depend on temperature. Widths here are full widths in THz, and a lifetime is τ = 1/(2π × width). These are the optical modes at Γ. The rule fails for a mode that is wider than its frequency, and overstates the isotopes' width in a flat branch.

| Mode | THz | Width at 100 K | 300 K | 600 K | From isotopes | Lifetime at 300 K (ps) |
| --- | --- | --- | --- | --- | --- | --- |
| 4 | 0.31 | 0.0152 | 0.0465 | 0.0933 | 0.0000 | 3.42 |
| 5 | 0.43 | 0.0140 | 0.0434 | 0.0870 | 0.0000 | 3.67 |
| 6 | 0.62 | 0.0129 | 0.0400 | 0.0802 | 0.0000 | 3.98 |
| 7 | 0.67 | 0.0190 | 0.0583 | 0.1170 | 0.0000 | 2.73 |
| 8 | 0.74 | 0.0109 | 0.0336 | 0.0675 | 0.0000 | 4.73 |
| 9 | 0.80 | 0.0197 | 0.0610 | 0.1223 | 0.0000 | 2.61 |
| 10 | 0.84 | 0.0148 | 0.0459 | 0.0920 | 0.0000 | 3.47 |
| 11 | 0.87 | 0.0109 | 0.0340 | 0.0683 | 0.0000 | 4.67 |
| 12 | 0.92 | 0.0217 | 0.0672 | 0.1348 | 0.0000 | 2.37 |
| 13 | 0.99 | 0.0186 | 0.0575 | 0.1152 | 0.0000 | 2.77 |
| 14 | 1.01 | 0.0132 | 0.0409 | 0.0820 | 0.0000 | 3.89 |
| 15 | 1.02 | 0.0179 | 0.0554 | 0.1110 | 0.0000 | 2.87 |
| 16 | 1.05 | 0.0285 | 0.0880 | 0.1766 | 0.0000 | 1.81 |
| 17 | 1.05 | 0.0125 | 0.0388 | 0.0779 | 0.0000 | 4.10 |
| 18 | 1.07 | 0.0146 | 0.0454 | 0.0911 | 0.0000 | 3.50 |
| 19 | 1.08 | 0.0255 | 0.0786 | 0.1576 | 0.0000 | 2.02 |
| 20 | 1.12 | 0.0083 | 0.0256 | 0.0515 | 0.0000 | 6.20 |
| 21 | 1.17 | 0.0095 | 0.0294 | 0.0591 | 0.0000 | 5.40 |
| 22 | 1.18 | 0.0099 | 0.0306 | 0.0613 | 0.0000 | 5.20 |
| 23 | 1.21 | 0.0260 | 0.0801 | 0.1607 | 0.0000 | 1.99 |
| 24 | 1.25 | 0.0424 | 0.1300 | 0.2605 | 0.0000 | 1.22 |
| 25 | 1.29 | 0.0072 | 0.0225 | 0.0451 | 0.0000 | 7.08 |
| 26 | 1.32 | 0.0281 | 0.0862 | 0.1728 | 0.0000 | 1.85 |
| 27 | 1.34 | 0.0185 | 0.0567 | 0.1137 | 0.0000 | 2.80 |
| 28 | 1.38 | 0.0281 | 0.0862 | 0.1727 | 0.0000 | 1.85 |
| 29 | 1.39 | 0.0225 | 0.0695 | 0.1395 | 0.0000 | 2.29 |
| 30 | 1.42 | 0.0282 | 0.0865 | 0.1734 | 0.0001 | 1.84 |
| 31 | 1.46 | 0.0291 | 0.0891 | 0.1786 | 0.0000 | 1.78 |
| 32 | 1.50 | 0.0264 | 0.0811 | 0.1626 | 0.0000 | 1.96 |
| 33 | 1.51 | 0.0279 | 0.0854 | 0.1711 | 0.0000 | 1.86 |
| 34 | 1.57 | 0.0352 | 0.1076 | 0.2155 | 0.0000 | 1.48 |
| 35 | 1.59 | 0.0383 | 0.1163 | 0.2329 | 0.0000 | 1.37 |
| 36 | 1.63 | 0.0226 | 0.0692 | 0.1387 | 0.0001 | 2.30 |
| 37 | 1.65 | 0.0264 | 0.0804 | 0.1611 | 0.0001 | 1.98 |
| 38 | 1.66 | 0.0275 | 0.0851 | 0.1706 | 0.0001 | 1.87 |
| 39 | 1.68 | 0.0241 | 0.0744 | 0.1491 | 0.0001 | 2.14 |
| 40 | 1.70 | 0.0174 | 0.0539 | 0.1081 | 0.0001 | 2.95 |
| 41 | 1.73 | 0.0407 | 0.1229 | 0.2460 | 0.0001 | 1.29 |
| 42 | 1.79 | 0.0213 | 0.0659 | 0.1323 | 0.0001 | 2.41 |
| 43 | 1.83 | 0.0160 | 0.0513 | 0.1034 | 0.0002 | 3.09 |
| 44 | 1.84 | 0.0355 | 0.1083 | 0.2170 | 0.0001 | 1.47 |
| 45 | 1.84 | 0.0232 | 0.0714 | 0.1433 | 0.0001 | 2.22 |
| 46 | 1.85 | 0.0112 | 0.0360 | 0.0724 | 0.0002 | 4.40 |
| 47 | 1.86 | 0.0167 | 0.0526 | 0.1058 | 0.0001 | 3.02 |
| 48 | 1.91 | 0.0363 | 0.1098 | 0.2199 | 0.0001 | 1.45 |
| 49 | 1.93 | 0.0365 | 0.1107 | 0.2218 | 0.0001 | 1.44 |
| 50 | 1.94 | 0.0396 | 0.1209 | 0.2422 | 0.0001 | 1.32 |
| 51 | 1.99 | 0.0172 | 0.0549 | 0.1104 | 0.0001 | 2.89 |
| 52 | 2.03 | 0.0488 | 0.1464 | 0.2927 | 0.0001 | 1.09 |
| 53 | 2.08 | 0.0468 | 0.1401 | 0.2801 | 0.0001 | 1.14 |
| 54 | 2.12 | 0.0363 | 0.1098 | 0.2197 | 0.0001 | 1.45 |
| 55 | 2.14 | 0.0411 | 0.1235 | 0.2470 | 0.0001 | 1.29 |
| 56 | 2.15 | 0.0393 | 0.1200 | 0.2404 | 0.0001 | 1.33 |
| 57 | 2.18 | 0.0476 | 0.1420 | 0.2839 | 0.0001 | 1.12 |
| 58 | 2.19 | 0.0583 | 0.1736 | 0.3470 | 0.0001 | 0.916 |
| 59 | 2.20 | 0.0331 | 0.1018 | 0.2041 | 0.0002 | 1.56 |
| 60 | 2.28 | 0.0331 | 0.1006 | 0.2014 | 0.0001 | 1.58 |
| 61 | 2.29 | 0.0290 | 0.0883 | 0.1769 | 0.0002 | 1.80 |
| 62 | 2.30 | 0.0258 | 0.0801 | 0.1607 | 0.0002 | 1.98 |
| 63 | 2.34 | 0.0458 | 0.1369 | 0.2737 | 0.0002 | 1.16 |
| 64 | 2.37 | 0.0340 | 0.1034 | 0.2072 | 0.0002 | 1.54 |
| 65 | 2.38 | 0.0392 | 0.1176 | 0.2351 | 0.0002 | 1.35 |
| 66 | 2.41 | 0.0340 | 0.1047 | 0.2100 | 0.0002 | 1.52 |
| 67 | 2.43 | 0.0308 | 0.0940 | 0.1883 | 0.0001 | 1.69 |
| 68 | 2.44 | 0.0390 | 0.1174 | 0.2349 | 0.0002 | 1.35 |
| 69 | 2.46 | 0.0431 | 0.1293 | 0.2588 | 0.0002 | 1.23 |
| 70 | 2.51 | 0.0374 | 0.1143 | 0.2291 | 0.0001 | 1.39 |
| 71 | 2.57 | 0.0445 | 0.1328 | 0.2656 | 0.0006 | 1.19 |
| 72 | 2.59 | 0.0294 | 0.0899 | 0.1801 | 0.0002 | 1.77 |
| 73 | 2.59 | 0.0322 | 0.0980 | 0.1963 | 0.0003 | 1.62 |
| 74 | 2.66 | 0.0512 | 0.1523 | 0.3045 | 0.0009 | 1.04 |
| 75 | 2.75 | 0.0314 | 0.0945 | 0.1892 | 0.0000 | 1.68 |
| 76 | 2.78 | 0.0358 | 0.1059 | 0.2117 | 0.0001 | 1.50 |
| 77 | 2.87 | 0.0452 | 0.1326 | 0.2647 | 0.0001 | 1.20 |
| 78 | 2.92 | 0.0531 | 0.1549 | 0.3089 | 0.0002 | 1.03 |
| 79 | 3.20 | 0.0252 | 0.0736 | 0.1468 | 0.0001 | 2.16 |
| 80 | 3.23 | 0.0210 | 0.0613 | 0.1222 | 0.0006 | 2.57 |
| 81 | 3.26 | 0.0199 | 0.0578 | 0.1153 | 0.0007 | 2.72 |
| 82 | 3.31 | 0.0244 | 0.0707 | 0.1409 | 0.0006 | 2.23 |
| 83 | 3.33 | 0.0226 | 0.0656 | 0.1308 | 0.0013 | 2.38 |
| 84 | 3.38 | 0.0195 | 0.0565 | 0.1126 | 0.0012 | 2.76 |
| 85 | 3.43 | 0.0166 | 0.0481 | 0.0958 | 0.0003 | 3.29 |
| 86 | 3.44 | 0.0180 | 0.0521 | 0.1039 | 0.0012 | 2.99 |
| 87 | 3.47 | 0.0180 | 0.0522 | 0.1041 | 0.0023 | 2.92 |
| 88 | 3.49 | 0.0188 | 0.0547 | 0.1091 | 0.0017 | 2.82 |
| 89 | 3.52 | 0.0165 | 0.0478 | 0.0952 | 0.0021 | 3.19 |
| 90 | 3.57 | 0.0186 | 0.0533 | 0.1061 | 0.0002 | 2.98 |
| 91 | 3.63 | 0.0137 | 0.0393 | 0.0783 | 0.0014 | 3.91 |
| 92 | 3.65 | 0.0146 | 0.0417 | 0.0830 | 0.0010 | 3.73 |
| 93 | 3.66 | 0.0178 | 0.0509 | 0.1013 | 0.0005 | 3.10 |
| 94 | 3.67 | 0.0148 | 0.0424 | 0.0844 | 0.0004 | 3.72 |
| 95 | 3.69 | 0.0209 | 0.0595 | 0.1185 | 0.0003 | 2.66 |
| 96 | 3.73 | 0.0170 | 0.0487 | 0.0969 | 0.0009 | 3.21 |
| 97 | 3.74 | 0.0299 | 0.0851 | 0.1693 | 0.0007 | 1.86 |
| 98 | 3.85 | 0.0173 | 0.0491 | 0.0977 | 0.0020 | 3.11 |
| 99 | 3.89 | 0.0201 | 0.0569 | 0.1131 | 0.0011 | 2.74 |
| 100 | 3.91 | 0.0151 | 0.0429 | 0.0854 | 0.0008 | 3.64 |
| 101 | 3.92 | 0.0149 | 0.0424 | 0.0844 | 0.0013 | 3.64 |
| 102 | 3.96 | 0.0141 | 0.0399 | 0.0794 | 0.0007 | 3.91 |
| 103 | 3.99 | 0.0119 | 0.0339 | 0.0673 | 0.0015 | 4.51 |
| 104 | 4.03 | 0.0118 | 0.0334 | 0.0665 | 0.0012 | 4.60 |
| 105 | 4.06 | 0.0094 | 0.0267 | 0.0531 | 0.0018 | 5.58 |
| 106 | 4.11 | 0.0114 | 0.0322 | 0.0640 | 0.0020 | 4.65 |
| 107 | 4.12 | 0.0078 | 0.0221 | 0.0439 | 0.0015 | 6.75 |
| 108 | 4.15 | 0.0382 | 0.1073 | 0.2131 | 0.0010 | 1.47 |
| 109 | 4.18 | 0.0334 | 0.0936 | 0.1859 | 0.0019 | 1.67 |
| 110 | 4.20 | 0.0098 | 0.0277 | 0.0551 | 0.0012 | 5.51 |
| 111 | 4.22 | 0.0184 | 0.0517 | 0.1027 | 0.0016 | 2.99 |
| 112 | 4.23 | 0.0056 | 0.0157 | 0.0312 | 0.0019 | 9.06 |
| 113 | 4.25 | 0.0057 | 0.0161 | 0.0319 | 0.0010 | 9.32 |
| 114 | 4.27 | 0.0121 | 0.0339 | 0.0674 | 0.0011 | 4.55 |
| 115 | 4.30 | 0.0160 | 0.0452 | 0.0898 | 0.0020 | 3.38 |
| 116 | 4.36 | 0.0134 | 0.0376 | 0.0748 | 0.0007 | 4.15 |
| 117 | 4.37 | 0.0135 | 0.0378 | 0.0750 | 0.0008 | 4.12 |
| 118 | 4.43 | 0.0066 | 0.0188 | 0.0373 | 0.0008 | 8.14 |
| 119 | 4.63 | 0.0077 | 0.0215 | 0.0426 | 0.0010 | 7.10 |
| 120 | 4.74 | 0.0166 | 0.0463 | 0.0920 | 0.0006 | 3.39 |

Over the whole mesh at 300 K, with the branches numbered by frequency and the means weighted by heat capacity:

| Branch | Mean THz | Heat capacity (kJ/(m³ K)) | Mean speed (km/s) | Mean width (THz) | Particle conductivity (mW/(m K)) |
| --- | --- | --- | --- | --- | --- |
| 1 | 0.43 | 11.4 | 0.704 | 0.0433 | 23.5 |
| 2 | 0.53 | 11.4 | 0.898 | 0.0429 | 23.6 |
| 3 | 0.62 | 11.4 | 0.845 | 0.0536 | 16.3 |
| 4 | 0.68 | 11.5 | 0.825 | 0.0521 | 13.6 |
| 5 | 0.75 | 11.5 | 0.835 | 0.0504 | 14.2 |
| 6 | 0.79 | 11.5 | 0.603 | 0.0510 | 7.1 |
| 7 | 0.83 | 11.5 | 0.543 | 0.0535 | 5.3 |
| 8 | 0.86 | 11.5 | 0.360 | 0.0530 | 2.4 |
| 9 | 0.89 | 11.5 | 0.472 | 0.0553 | 4.6 |
| 10 | 0.93 | 11.5 | 0.550 | 0.0530 | 6.2 |
| 11 | 0.96 | 11.5 | 0.475 | 0.0607 | 4.0 |
| 12 | 0.99 | 11.5 | 0.488 | 0.0607 | 4.7 |
| 13 | 1.03 | 11.5 | 0.376 | 0.0601 | 3.0 |
| 14 | 1.06 | 11.5 | 0.381 | 0.0586 | 2.5 |
| 15 | 1.08 | 11.5 | 0.381 | 0.0555 | 2.6 |
| 16 | 1.10 | 11.5 | 0.363 | 0.0560 | 2.1 |
| 17 | 1.13 | 11.5 | 0.355 | 0.0548 | 2.1 |
| 18 | 1.15 | 11.5 | 0.320 | 0.0568 | 1.7 |
| 19 | 1.18 | 11.5 | 0.414 | 0.0530 | 2.6 |
| 20 | 1.20 | 11.5 | 0.383 | 0.0555 | 2.5 |
| 21 | 1.23 | 11.5 | 0.340 | 0.0588 | 1.6 |
| 22 | 1.25 | 11.5 | 0.405 | 0.0621 | 2.8 |
| 23 | 1.28 | 11.5 | 0.341 | 0.0634 | 1.8 |
| 24 | 1.30 | 11.5 | 0.436 | 0.0677 | 2.8 |
| 25 | 1.33 | 11.5 | 0.369 | 0.0735 | 1.8 |
| 26 | 1.35 | 11.5 | 0.396 | 0.0743 | 2.1 |
| 27 | 1.38 | 11.5 | 0.367 | 0.0642 | 1.9 |
| 28 | 1.40 | 11.5 | 0.429 | 0.0643 | 2.6 |
| 29 | 1.43 | 11.5 | 0.398 | 0.0630 | 2.2 |
| 30 | 1.45 | 11.5 | 0.353 | 0.0640 | 1.8 |
| 31 | 1.48 | 11.5 | 0.433 | 0.0573 | 3.3 |
| 32 | 1.50 | 11.5 | 0.418 | 0.0638 | 2.8 |
| 33 | 1.53 | 11.5 | 0.469 | 0.0599 | 4.4 |
| 34 | 1.56 | 11.5 | 0.492 | 0.0676 | 3.4 |
| 35 | 1.59 | 11.5 | 0.473 | 0.0767 | 2.5 |
| 36 | 1.61 | 11.5 | 0.427 | 0.0718 | 2.1 |
| 37 | 1.64 | 11.5 | 0.447 | 0.0689 | 2.7 |
| 38 | 1.66 | 11.5 | 0.367 | 0.0718 | 1.8 |
| 39 | 1.69 | 11.5 | 0.410 | 0.0737 | 1.9 |
| 40 | 1.71 | 11.5 | 0.406 | 0.0742 | 2.0 |
| 41 | 1.73 | 11.5 | 0.422 | 0.0783 | 2.0 |
| 42 | 1.75 | 11.5 | 0.425 | 0.0783 | 2.1 |
| 43 | 1.77 | 11.5 | 0.423 | 0.0829 | 1.9 |
| 44 | 1.79 | 11.4 | 0.389 | 0.0829 | 1.4 |
| 45 | 1.81 | 11.4 | 0.452 | 0.0840 | 2.1 |
| 46 | 1.83 | 11.4 | 0.511 | 0.0843 | 2.9 |
| 47 | 1.86 | 11.4 | 0.478 | 0.0934 | 2.7 |
| 48 | 1.88 | 11.4 | 0.408 | 0.0941 | 1.5 |
| 49 | 1.90 | 11.4 | 0.426 | 0.0970 | 1.7 |
| 50 | 1.92 | 11.4 | 0.387 | 0.0979 | 1.3 |
| 51 | 1.94 | 11.4 | 0.435 | 0.0959 | 1.7 |
| 52 | 1.97 | 11.4 | 0.439 | 0.1082 | 1.5 |
| 53 | 1.99 | 11.4 | 0.463 | 0.1034 | 1.8 |
| 54 | 2.02 | 11.4 | 0.521 | 0.1040 | 2.4 |
| 55 | 2.04 | 11.4 | 0.560 | 0.1012 | 2.8 |
| 56 | 2.08 | 11.4 | 0.534 | 0.1083 | 2.3 |
| 57 | 2.10 | 11.4 | 0.597 | 0.1059 | 3.4 |
| 58 | 2.13 | 11.4 | 0.540 | 0.1023 | 2.6 |
| 59 | 2.15 | 11.4 | 0.488 | 0.1080 | 2.0 |
| 60 | 2.18 | 11.4 | 0.443 | 0.0991 | 1.8 |
| 61 | 2.21 | 11.4 | 0.450 | 0.1047 | 1.8 |
| 62 | 2.24 | 11.4 | 0.476 | 0.1031 | 2.1 |
| 63 | 2.26 | 11.4 | 0.460 | 0.1055 | 1.9 |
| 64 | 2.28 | 11.4 | 0.440 | 0.1057 | 1.9 |
| 65 | 2.31 | 11.4 | 0.414 | 0.1104 | 1.5 |
| 66 | 2.33 | 11.4 | 0.423 | 0.1113 | 1.5 |
| 67 | 2.37 | 11.4 | 0.367 | 0.1105 | 1.0 |
| 68 | 2.40 | 11.4 | 0.341 | 0.1097 | 1.0 |
| 69 | 2.43 | 11.4 | 0.426 | 0.1217 | 1.2 |
| 70 | 2.47 | 11.4 | 0.320 | 0.1153 | 1.0 |
| 71 | 2.51 | 11.4 | 0.384 | 0.1209 | 1.1 |
| 72 | 2.55 | 11.4 | 0.330 | 0.1251 | 0.7 |
| 73 | 2.59 | 11.4 | 0.303 | 0.1360 | 0.6 |
| 74 | 2.65 | 11.4 | 0.186 | 0.1600 | 0.2 |
| 75 | 2.80 | 11.3 | 0.477 | 0.1565 | 1.1 |
| 76 | 2.87 | 11.3 | 0.503 | 0.1701 | 1.1 |
| 77 | 3.16 | 11.3 | 0.717 | 0.0676 | 7.2 |
| 78 | 3.20 | 11.3 | 0.711 | 0.0647 | 7.0 |
| 79 | 3.29 | 11.3 | 0.319 | 0.0595 | 1.5 |
| 80 | 3.32 | 11.3 | 0.368 | 0.0576 | 1.9 |
| 81 | 3.35 | 11.3 | 0.279 | 0.0586 | 1.0 |
| 82 | 3.38 | 11.3 | 0.262 | 0.0577 | 0.9 |
| 83 | 3.42 | 11.2 | 0.292 | 0.0560 | 1.4 |
| 84 | 3.44 | 11.2 | 0.236 | 0.0528 | 0.9 |
| 85 | 3.48 | 11.2 | 0.256 | 0.0518 | 1.1 |
| 86 | 3.50 | 11.2 | 0.250 | 0.0517 | 1.0 |
| 87 | 3.53 | 11.2 | 0.261 | 0.0486 | 1.1 |
| 88 | 3.56 | 11.2 | 0.296 | 0.0499 | 1.4 |
| 89 | 3.64 | 11.2 | 0.430 | 0.0462 | 3.7 |
| 90 | 3.66 | 11.2 | 0.418 | 0.0444 | 3.3 |
| 91 | 3.72 | 11.2 | 0.353 | 0.0486 | 2.5 |
| 92 | 3.74 | 11.2 | 0.296 | 0.0469 | 1.7 |
| 93 | 3.77 | 11.2 | 0.313 | 0.0464 | 2.3 |
| 94 | 3.79 | 11.2 | 0.358 | 0.0461 | 3.4 |
| 95 | 3.81 | 11.2 | 0.292 | 0.0490 | 1.6 |
| 96 | 3.84 | 11.2 | 0.268 | 0.0524 | 1.2 |
| 97 | 3.86 | 11.2 | 0.358 | 0.0533 | 2.6 |
| 98 | 3.88 | 11.2 | 0.345 | 0.0489 | 2.9 |
| 99 | 3.91 | 11.2 | 0.427 | 0.0570 | 3.7 |
| 100 | 3.93 | 11.2 | 0.416 | 0.0592 | 2.8 |
| 101 | 3.96 | 11.2 | 0.347 | 0.0538 | 2.2 |
| 102 | 3.98 | 11.1 | 0.411 | 0.0568 | 2.8 |
| 103 | 4.01 | 11.1 | 0.317 | 0.0498 | 1.8 |
| 104 | 4.04 | 11.1 | 0.199 | 0.0500 | 0.8 |
| 105 | 4.07 | 11.1 | 0.289 | 0.0426 | 1.9 |
| 106 | 4.09 | 11.1 | 0.170 | 0.0414 | 0.6 |
| 107 | 4.12 | 11.1 | 0.203 | 0.0427 | 0.9 |
| 108 | 4.14 | 11.1 | 0.235 | 0.0408 | 1.3 |
| 109 | 4.15 | 11.1 | 0.241 | 0.0416 | 1.5 |
| 110 | 4.17 | 11.1 | 0.178 | 0.0439 | 0.7 |
| 111 | 4.19 | 11.1 | 0.216 | 0.0449 | 1.0 |
| 112 | 4.21 | 11.1 | 0.232 | 0.0428 | 1.2 |
| 113 | 4.24 | 11.1 | 0.395 | 0.0448 | 3.1 |
| 114 | 4.27 | 11.1 | 0.459 | 0.0523 | 3.2 |
| 115 | 4.30 | 11.1 | 0.344 | 0.0472 | 2.1 |
| 116 | 4.34 | 11.1 | 0.477 | 0.0458 | 3.5 |
| 117 | 4.40 | 11.1 | 0.441 | 0.0405 | 3.4 |
| 118 | 4.45 | 11.1 | 0.606 | 0.0441 | 5.8 |
| 119 | 4.53 | 11.0 | 0.397 | 0.0342 | 3.5 |
| 120 | 4.61 | 11.0 | 0.534 | 0.0503 | 4.0 |

The heat capacity comes to 1.36 MJ/(m³ K), and the last column to 0.357 W/(m K). The mean mode moves at 0.41 km/s and has a width of 0.071 THz, against a mean spacing between branches of 4.76/120 = 0.040 THz. Weighted by the particle conductivity, the median speed is 0.85 km/s, the median lifetime 3.3 ps and the median mean free path 2.5 nm.

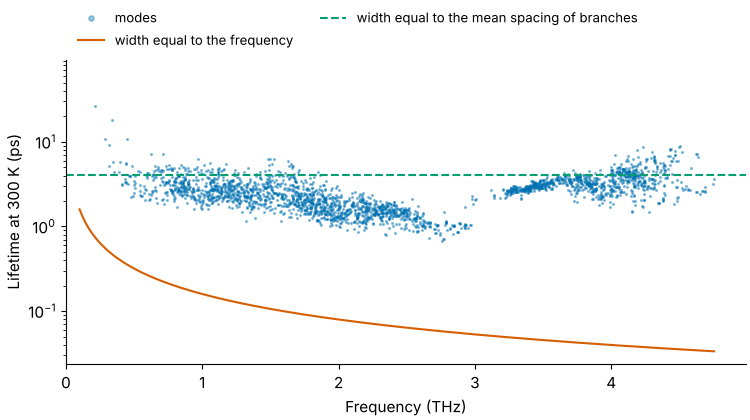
The lifetimes at 300 K of 2,500 modes of S6, picked at random from the mesh's distinct wave vectors. Modes below the dashed line overlap their neighbours, as do some above it where branches crowd. Below the solid line a mode would hardly oscillate, and none of those drawn lies there.

#### The conductivity

Conductivities are in W/(m K). x, y and z are the Cartesian axes in which the conventional cell's unit vectors are a = (1.000, 0.000, 0.000), b = (0.005, 1.000, 0.000), c = (0.008, 0.037, 0.999).

| T (K) | xx | yy | zz | yz | xz | xy | Mean as particles | Mean between branches | Mean in total | Width ÷ frequency, capped at 100%, mean by heat capacity |
| --- | --- | --- | --- | --- | --- | --- | --- | --- | --- | --- |
| 50 | 2.846 | 2.358 | 0.674 | −0.118 | −0.012 | 0.039 | 1.698 | 0.261 | 1.959 | 0.7% |
| 100 | 1.992 | 1.646 | 0.417 | −0.073 | −0.003 | 0.006 | 0.984 | 0.368 | 1.352 | 1.3% |
| 150 | 1.571 | 1.297 | 0.337 | −0.059 | −0.001 | 0.003 | 0.689 | 0.379 | 1.068 | 1.9% |
| 200 | 1.312 | 1.085 | 0.298 | −0.051 | 0.000 | 0.003 | 0.527 | 0.371 | 0.898 | 2.5% |
| 300 | 1.010 | 0.838 | 0.260 | −0.043 | 0.001 | 0.002 | 0.357 | 0.345 | 0.703 | 3.8% |
| 400 | 0.838 | 0.697 | 0.242 | −0.038 | 0.001 | 0.001 | 0.270 | 0.322 | 0.592 | 5.0% |
| 500 | 0.725 | 0.605 | 0.231 | −0.035 | 0.002 | −0.001 | 0.217 | 0.304 | 0.520 | 6.3% |
| 600 | 0.645 | 0.540 | 0.224 | −0.033 | 0.002 | −0.002 | 0.181 | 0.289 | 0.470 | 7.5% |
| 750 | 0.561 | 0.471 | 0.217 | −0.030 | 0.002 | −0.003 | 0.145 | 0.271 | 0.416 | 9.4% |
| 900 | 0.501 | 0.422 | 0.212 | −0.028 | 0.002 | −0.003 | 0.121 | 0.257 | 0.378 | 11.3% |

At 300 K the principal values are 0.257, 0.841 and 1.01, and the terms between branches give 49% of the mean. From 300 to 600 K the mean goes as T to the power −0.58, where particles with a classical heat capacity would give −1. The value at 50 K hangs on few modes, and is the least sure.

With the heat capacity C, the mean conductivity gives the diffusivity κ/C, which sets how fast a change of temperature spreads, and the effusivity √(κC), which sets how much heat a surface takes up.

| T (K) | κ (W/(m K)) | C (MJ/(m³ K)) | Diffusivity (mm²/s) | Effusivity (W √s/(m² K)) |
| --- | --- | --- | --- | --- |
| 100 | 1.35 | 1.21 | 1.12 | 1280 |
| 300 | 0.703 | 1.36 | 0.516 | 980 |
| 600 | 0.470 | 1.38 | 0.341 | 800 |

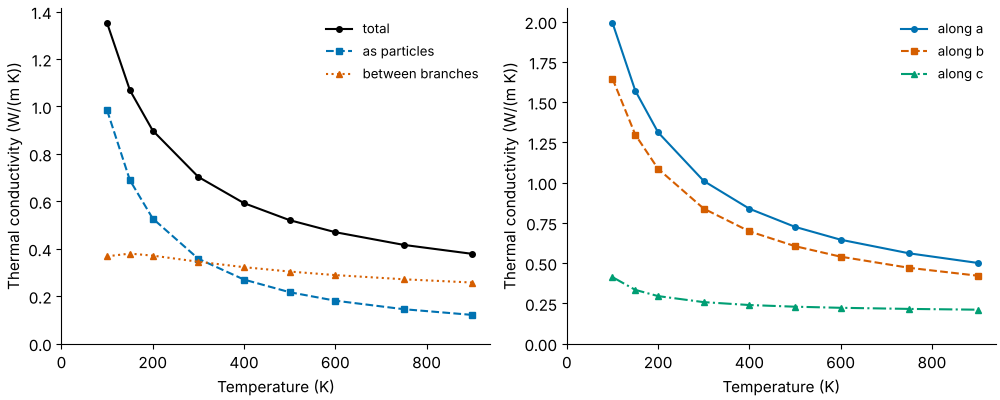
The lattice's thermal conductivity of S6, from the first run (on a mesh, with Lorentzian lines), as the mean over directions with its two parts (left), and in total along the conventional cell's axes (right).

#### Which phonons carry it

| Frequency (THz) | Particle conductivity at 300 K (mW/(m K)) |
| --- | --- |
| 0.00 to 0.24 | 11.5 |
| 0.24 to 0.48 | 30.5 |
| 0.48 to 0.71 | 39.6 |
| 0.71 to 0.95 | 35.9 |
| 0.95 to 1.19 | 24.0 |
| 1.19 to 1.43 | 20.8 |
| 1.43 to 1.67 | 25.7 |
| 1.67 to 1.90 | 23.2 |
| 1.90 to 2.14 | 18.8 |
| 2.14 to 2.38 | 15.9 |
| 2.38 to 2.62 | 5.8 |
| 2.62 to 2.86 | 1.9 |
| 2.86 to 3.09 | 6.0 |
| 3.09 to 3.33 | 10.9 |
| 3.33 to 3.57 | 10.1 |
| 3.57 to 3.81 | 17.0 |
| 3.81 to 4.04 | 21.7 |
| 4.04 to 4.28 | 15.3 |
| 4.28 to 4.52 | 17.3 |
| 4.52 to 4.76 | 5.6 |

| Mean free path up to (nm) | Share of the particle conductivity |
| --- | --- |
| 0.48 | 1.7% |
| 0.96 | 10.9% |
| 1.9 | 36.6% |
| 3.9 | 68.8% |
| 7.7 | 86.7% |
| 15 | 94.2% |
| 31 | 96.9% |
| 62 | 98.4% |

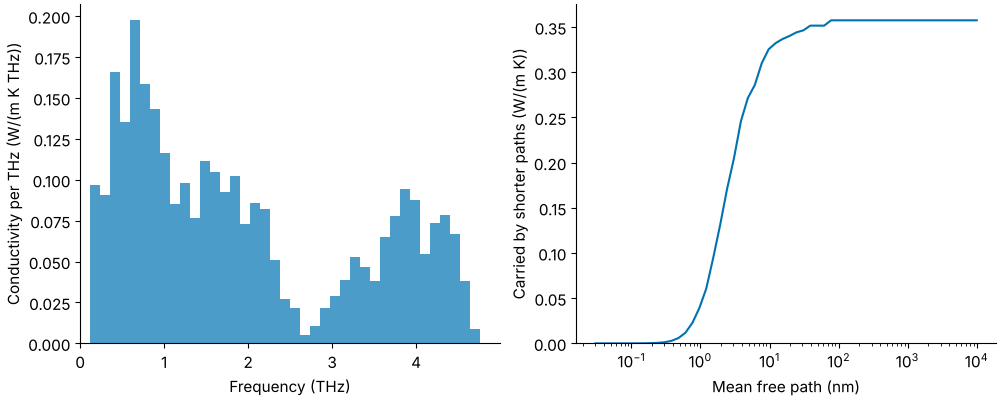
Which phonons of S6 carry the particle part of the conductivity at 300 K, by frequency (left) and accumulated over mean free path (right). Half of it comes from under 1.6 THz, and half from paths shorter than 2.5 nm.

Walls a distance L apart add a rate of about v/L to each mode. This is the mean conductivity with them, taking the terms between branches as unchanged, beside that of an isotopically pure crystal.

| T (K) | Large crystal | L = 10 nm | L = 30 nm | L = 100 nm | L = 1,000 nm | No isotopes |
| --- | --- | --- | --- | --- | --- | --- |
| 100 | 1.35 | 0.890 | 1.09 | 1.24 | 1.34 | 1.37 |
| 300 | 0.703 | 0.612 | 0.661 | 0.687 | 0.701 | 0.705 |
| 600 | 0.470 | 0.441 | 0.457 | 0.465 | 0.469 | 0.470 |

#### Convergence

At 300 K, as means over directions in W/(m K):

| Run | Wave vectors | Range of the constants (Å) | As particles | Between branches | Total |
| --- | --- | --- | --- | --- | --- |
| Main | 108 | 6.64 | 0.357 | 0.345 | 0.703 |
| Coarser mesh | 48 | 6.64 | 0.335 | 0.350 | 0.686 |
| Coarser mesh and shorter range | 48 | 5.45 | 0.472 | 0.378 | 0.850 |

The runs' differences give an error bar on the mean at 300 K. Where the finer mesh gives more, what a mesh misses is taken to go as its spacing.

| Source | Arithmetic | Change (W/(m K)) |
| --- | --- | --- |
| Mesh, carried on to an endless one | (0.703 − 0.686)/(∛(108/48) − 1) | 0.055 |
| Range of the constants | 0.850 − 0.686 | 0.164 |

The root of the sum of their squares is 0.173 W/(m K).

A finite mesh misses the longest sound waves, and relaxation times treat collisions that keep the crystal momentum as if they resisted the flow. Both tend to make the value too low, and leaving out four-phonon scattering and defects makes it too high.

### The polymorph's values

At 300 K the mean is 0.70 ± 0.17 W/(m K). That bar is the mean's alone, and covers the mesh and the range of the third-order constants, but those constants weren't tested against DFT for S6. It doesn't cover the harmonic supercell's size, four-phonon scattering, the shift of frequencies with temperature or defects, which may matter more.

At 300 K S6 conducts 1.01, 0.838 and 0.257 W/(m K) along its conventional axes a, b and c. Half of its particle part comes from mean free paths under 2.5 nm, and grains of 30 nm would bring the mean down to 0.661 W/(m K).

In S6 a shorter range for the third-order constants changes the value by 24%, so it isn't converged in that range. This is the lattice's part alone. If it is a metal, as in the DFT that relaxed it, the electrons carry heat too and scatter the phonons, and both are left out. In S6 42% of the rms force at 600 K isn't harmonic, so its values at that temperature and above are rough. For Tl in S6 40% of the rms force isn't harmonic at 300 K, so that element's motion is rough from there. The values are for a perfect crystal, and assume that the phase survives at each temperature.



## Powder patterns and thermal motion of polymorph S6

DFT here is VASP in r²SCAN+rVV10.

The phonons here are calculated in the learned interatomic potential that was used for the structure search.

A powder pattern is how a laboratory would recognise the phase. The lines' places follow from the cell by Bragg's law, λ = 2d sin θ, and their strengths from the structure factor F = Σ f·exp(−2π² g·U·g)·exp(2πi g·r), summed over the atoms. Here g is the reciprocal vector of length 1/d, r an atom's place, U its tensor of mean square displacements, and f its scattering strength. For X-rays f starts at the atomic number and falls with sin θ/λ, and for neutrons it's a fixed length, which doesn't grow with the atomic number. Both come from standard tables for neutral, natural atoms. The wavelength is set to λ = 1.5406 Å (copper Kα₁) throughout.

Polymorph S6's values are those of ordering S6 (P1, 40 atoms) alone. It stands for 100% of the weight at 300 K, which is its own and that of any other orderings that weren't calculated and are assigned to it. It is periodic, so disorder among the sites isn't included.

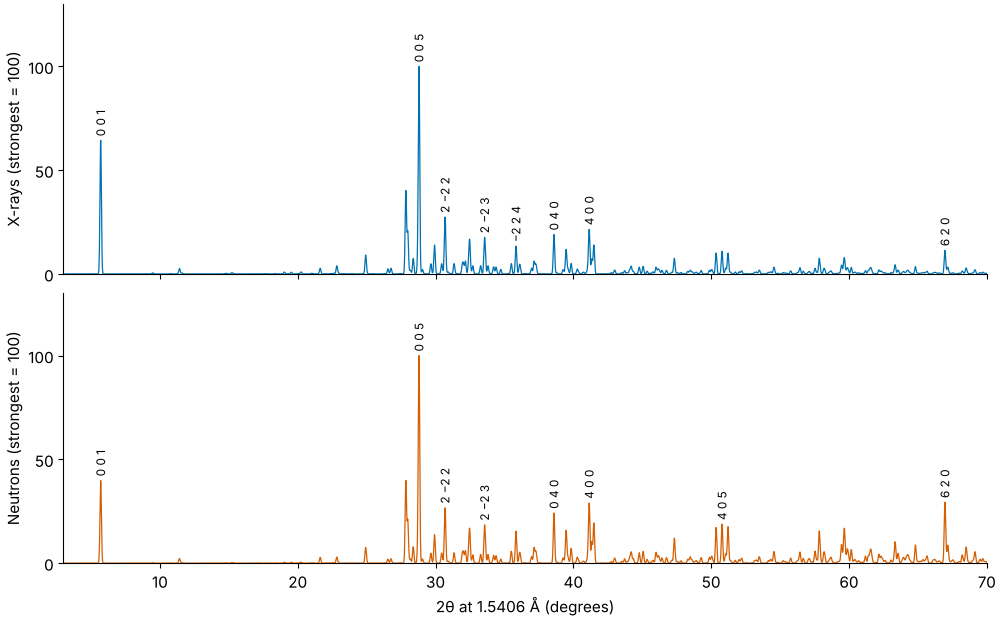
The calculated powder pattern of S6, for X-rays (top) and neutrons (bottom). Lines are given a full width of 0.12°, and some strong peaks are labelled, in the conventional cell of S6, by the reflection that adds the most at their top.

### Polymorph S6

DFT's static cell, in P1, has a = 8.740, b = 9.262 and c = 15.459 Å, with α = 87.0°, β = 89.7° and γ = 89.8°. The thermal strain comes from the learned potential's phonons in twelve strained cells. To first order it is the elastic compliance times Σ E·γ/V, where E is a mode's energy with its zero-point part, γ its Grüneisen tensor and V the volume. At 300 K that gives 0.31%, 0.85% and 0.35% along a, b and c. The cell then has a = 8.768, b = 9.341 and c = 15.514 Å, with α = 86.5°, β = 89.5° and γ = 89.7°, which is 1.5% larger in volume. The fractional coordinates are left as DFT's.

#### Thermal motion

An atom of mass m has U = Σ E·e·e*/(m·ω²), averaged over the mesh's wave vectors and summed over the branches, where E is a mode's energy with its zero-point part and e the atom's part of its eigenvector. These come from the learned potential's harmonic phonons, on a mesh of 10×8×6. A finite mesh misses a little of the longest waves' motion. At 300 K the distinct sites have the following, in Å², with B = 8π²U for the mean.

| Element and Wyckoff letter | x | y | z | Least U | Middle | Greatest | Mean U | B |
| --- | --- | --- | --- | --- | --- | --- | --- | --- |
| Sb a | 0.9056 | 0.7519 | 0.4152 | 0.0143 | 0.0148 | 0.0165 | 0.0152 | 1.20 |
| Sb a | 0.9032 | 0.7206 | 0.6043 | 0.0130 | 0.0141 | 0.0149 | 0.0140 | 1.10 |
| Sb a | 0.9011 | 0.2738 | 0.8127 | 0.0130 | 0.0141 | 0.0146 | 0.0139 | 1.10 |
| Sb a | 0.1559 | 0.4694 | 0.3956 | 0.0147 | 0.0169 | 0.0197 | 0.0171 | 1.35 |
| Sb a | 0.1537 | 0.5119 | 0.6119 | 0.0127 | 0.0135 | 0.0140 | 0.0134 | 1.06 |
| Sb a | 0.6506 | 0.4825 | 0.8055 | 0.0126 | 0.0136 | 0.0144 | 0.0135 | 1.07 |
| Sb a | 0.6534 | 0.5119 | 0.6132 | 0.0128 | 0.0137 | 0.0142 | 0.0135 | 1.07 |
| Sb a | 0.1505 | 0.4820 | 0.8045 | 0.0128 | 0.0136 | 0.0142 | 0.0135 | 1.07 |
| Sb a | 0.9103 | 0.2597 | 0.4147 | 0.0131 | 0.0155 | 0.0164 | 0.0150 | 1.19 |
| Sb a | 0.9038 | 0.2221 | 0.6037 | 0.0131 | 0.0141 | 0.0147 | 0.0140 | 1.10 |
| Sb a | 0.4022 | 0.7348 | 0.0015 | 0.0136 | 0.0147 | 0.0161 | 0.0148 | 1.17 |
| Sb a | 0.3999 | 0.2428 | 0.0030 | 0.0133 | 0.0162 | 0.0169 | 0.0155 | 1.22 |
| Sb a | 0.6506 | 0.5271 | 0.0238 | 0.0147 | 0.0158 | 0.0202 | 0.0169 | 1.34 |
| Sb a | 0.9002 | 0.7714 | 0.8137 | 0.0130 | 0.0141 | 0.0150 | 0.0141 | 1.11 |
| Sb a | 0.4007 | 0.2573 | 0.4160 | 0.0140 | 0.0142 | 0.0165 | 0.0149 | 1.18 |
| Sb a | 0.4025 | 0.2220 | 0.6052 | 0.0131 | 0.0141 | 0.0150 | 0.0141 | 1.11 |
| Sb a | 0.4019 | 0.7717 | 0.8126 | 0.0131 | 0.0141 | 0.0147 | 0.0139 | 1.10 |
| Sb a | 0.6538 | 0.0138 | 0.6121 | 0.0130 | 0.0137 | 0.0143 | 0.0137 | 1.08 |
| Sb a | 0.1506 | 0.9799 | 0.8052 | 0.0130 | 0.0137 | 0.0143 | 0.0137 | 1.08 |
| Sb a | 0.1534 | 0.0122 | 0.6126 | 0.0130 | 0.0137 | 0.0145 | 0.0137 | 1.08 |
| Sb a | 0.6505 | 0.9815 | 0.8048 | 0.0131 | 0.0136 | 0.0144 | 0.0137 | 1.08 |
| Sb a | 0.4056 | 0.7537 | 0.4147 | 0.0131 | 0.0164 | 0.0169 | 0.0155 | 1.22 |
| Sb a | 0.4030 | 0.7206 | 0.6035 | 0.0130 | 0.0141 | 0.0146 | 0.0139 | 1.10 |
| Sb a | 0.8982 | 0.2405 | 0.0014 | 0.0139 | 0.0156 | 0.0163 | 0.0153 | 1.21 |
| Sb a | 0.8942 | 0.7364 | 0.0030 | 0.0132 | 0.0151 | 0.0169 | 0.0150 | 1.19 |
| Sb a | 0.4012 | 0.2734 | 0.8141 | 0.0130 | 0.0141 | 0.0150 | 0.0140 | 1.11 |
| Tl a | 0.3588 | 0.4409 | 0.2086 | 0.0252 | 0.0277 | 0.0404 | 0.0311 | 2.45 |
| Tl a | 0.7112 | 0.2959 | 0.2021 | 0.0269 | 0.0281 | 0.0422 | 0.0324 | 2.56 |
| Tl a | 0.9476 | 0.5596 | 0.2174 | 0.0259 | 0.0286 | 0.0364 | 0.0303 | 2.39 |
| Tl a | 0.0928 | 0.2060 | 0.2093 | 0.0258 | 0.0296 | 0.0409 | 0.0321 | 2.54 |
| Tl a | 0.8612 | 0.9396 | 0.2055 | 0.0250 | 0.0288 | 0.0404 | 0.0314 | 2.48 |
| Tl a | 0.2121 | 0.7946 | 0.2053 | 0.0268 | 0.0283 | 0.0391 | 0.0314 | 2.48 |
| Tl a | 0.4443 | 0.0614 | 0.2134 | 0.0245 | 0.0293 | 0.0377 | 0.0305 | 2.41 |
| Tl a | 0.5942 | 0.7069 | 0.2077 | 0.0256 | 0.0296 | 0.0420 | 0.0324 | 2.56 |
| Bi a | 0.6527 | 0.4732 | 0.3921 | 0.0145 | 0.0152 | 0.0209 | 0.0169 | 1.33 |
| Bi a | 0.1482 | 0.5188 | 0.0252 | 0.0143 | 0.0161 | 0.0204 | 0.0169 | 1.34 |
| Bi a | 0.6561 | 0.9717 | 0.3930 | 0.0153 | 0.0173 | 0.0191 | 0.0172 | 1.36 |
| Bi a | 0.1531 | 0.9710 | 0.3922 | 0.0147 | 0.0155 | 0.0196 | 0.0166 | 1.31 |
| Bi a | 0.6487 | 0.0214 | 0.0242 | 0.0145 | 0.0162 | 0.0194 | 0.0167 | 1.32 |
| Bi a | 0.1520 | 0.0247 | 0.0243 | 0.0155 | 0.0160 | 0.0197 | 0.0171 | 1.35 |

| T (K) | Mean U of Sb | Mean U of Tl | Mean U of Bi |
| --- | --- | --- | --- |
| 0 | 0.0018 | 0.0022 | 0.0016 |
| 100 | 0.0051 | 0.0107 | 0.0058 |
| 200 | 0.0097 | 0.0210 | 0.0113 |
| 300 | 0.0145 | 0.0314 | 0.0169 |
| 400 | 0.0192 | 0.0419 | 0.0225 |
| 600 | 0.0287 | 0.0628 | 0.0337 |
| 900 | 0.0431 | 0.0942 | 0.0506 |

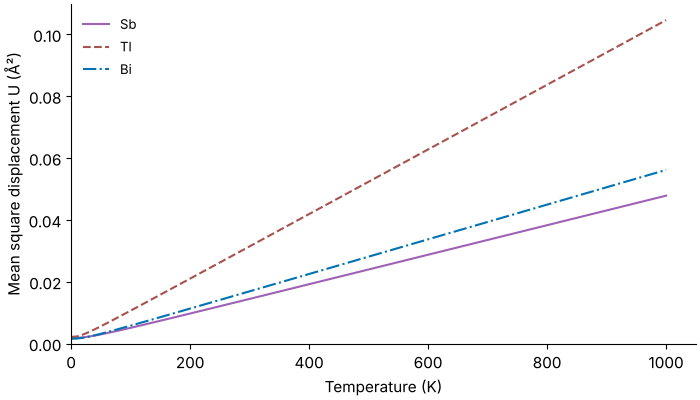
The harmonic mean square displacement along one direction in S6, averaged over directions and over each element's atoms. What remains at 0 K is zero-point motion.

#### The strongest X-ray line, worked through

For 0 0 5, d = 3.0970 Å, so 2θ = 28.80° and sin θ/λ = 0.1614 per Å. Each element's sum is over its atoms in the calculated cell of 40, and holds their phases and thermal factors.

| Element | f (electrons) | Sum, real part | Imaginary part |
| --- | --- | --- | --- |
| Sb | 43.33 | 23.776 | 6.730 |
| Tl | 71.96 | 7.203 | 2.012 |
| Bi | 73.38 | 4.864 | 1.331 |

Adding f times each sum gives |F| = 1978.8 electrons. The line's strength is |F|² times the number of equivalent reflections, 2, times the Lorentz and polarisation factor (1 + cos²2θ)/(sin²θ·cos θ) = 29.5. Neutrons have the same form without the factor 1 + cos²2θ.

#### Lines

From 2θ = 3.1° to 70°, 189 distinct reflections reach 1% of the strongest for X-rays or for neutrons. These are the 150 strongest. Reflections that overlap are listed apart.

| h k l | d (Å) | 2θ (°) | Equivalents | X-ray F (electrons) | X-ray strength (strongest = 100) | Neutron F (fm) | Neutron strength (strongest = 100) |
| --- | --- | --- | --- | --- | --- | --- | --- |
| 0 0 1 | 15.4851 | 5.70 | 2 | 337.7 | 79.5 | 35.2 | 49.4 |
| 0 0 2 | 7.7426 | 11.42 | 2 | 136.2 | 3.2 | 16.6 | 2.7 |
| 0 2 2 | 4.1050 | 21.63 | 2 | 266.6 | 3.3 | 34.5 | 3.4 |
| 0 2 −2 | 3.8912 | 22.84 | 2 | 339.4 | 4.8 | 37.4 | 3.6 |
| 0 2 3 | 3.5687 | 24.93 | 2 | 568.7 | 11.2 | 65.7 | 9.4 |
| 2 0 3 | 3.3550 | 26.55 | 2 | 311.7 | 3.0 | 34.6 | 2.3 |
| 2 0 −3 | 3.3277 | 26.77 | 2 | 335.2 | 3.4 | 37.2 | 2.6 |
| 2 2 0 | 3.2015 | 27.84 | 2 | 1335.6 | 49.0 | 166.4 | 48.7 |
| 2 −2 0 | 3.1856 | 27.99 | 2 | 952.4 | 24.6 | 120.1 | 25.1 |
| 2 2 1 | 3.1652 | 28.17 | 2 | 277.5 | 2.1 | 37.9 | 2.5 |
| −2 2 1 | 3.1422 | 28.38 | 2 | 590.0 | 9.2 | 75.8 | 9.7 |
| 2 2 −1 | 3.1061 | 28.72 | 2 | 497.5 | 6.4 | 63.6 | 6.7 |
| 2 −2 1 | 3.0988 | 28.79 | 2 | 938.6 | 22.5 | 117.6 | 22.8 |
| 0 0 5 | 3.0970 | 28.80 | 2 | 1978.8 | 100.0 | 246.3 | 100.0 |
| 0 2 4 | 3.0709 | 29.05 | 2 | 321.1 | 2.6 | 38.9 | 2.5 |
| 2 2 2 | 3.0095 | 29.66 | 2 | 502.6 | 6.1 | 61.8 | 6.0 |
| −2 2 2 | 2.9833 | 29.93 | 2 | 855.1 | 17.2 | 105.3 | 17.0 |
| 1 3 0 | 2.9339 | 30.44 | 2 | 516.2 | 6.0 | 63.5 | 6.0 |
| 1 3 1 | 2.9147 | 30.65 | 2 | 490.3 | 5.4 | 60.5 | 5.4 |
| 2 2 −2 | 2.9101 | 30.70 | 2 | 605.6 | 8.2 | 73.4 | 7.9 |
| 2 −2 2 | 2.9101 | 30.70 | 2 | 984.1 | 21.6 | 120.1 | 21.1 |
| 1 3 −1 | 2.8516 | 31.34 | 2 | 532.4 | 6.0 | 65.8 | 6.1 |
| 1 3 2 | 2.7996 | 31.94 | 2 | 481.7 | 4.7 | 59.9 | 4.9 |
| 3 1 0 | 2.7926 | 32.02 | 2 | 499.1 | 5.1 | 62.1 | 5.2 |
| 2 2 3 | 2.7805 | 32.17 | 2 | 604.5 | 7.4 | 73.4 | 7.2 |
| 3 1 1 | 2.7609 | 32.40 | 2 | 524.9 | 5.5 | 65.3 | 5.6 |
| −2 2 3 | 2.7547 | 32.48 | 2 | 969.2 | 18.5 | 119.1 | 18.7 |
| 3 1 −1 | 2.7359 | 32.71 | 2 | 476.2 | 4.4 | 59.5 | 4.6 |
| 1 3 −2 | 2.6907 | 33.27 | 2 | 507.9 | 4.8 | 63.7 | 5.1 |
| 2 −2 3 | 2.6691 | 33.55 | 2 | 974.6 | 17.5 | 121.8 | 18.4 |
| 2 2 −3 | 2.6645 | 33.61 | 2 | 633.9 | 7.4 | 79.0 | 7.7 |
| 3 1 2 | 2.6490 | 33.81 | 2 | 516.2 | 4.8 | 64.8 | 5.1 |
| 1 3 3 | 2.6189 | 34.21 | 2 | 491.8 | 4.3 | 62.2 | 4.6 |
| 3 1 −2 | 2.6054 | 34.39 | 2 | 471.5 | 3.9 | 59.6 | 4.2 |
| 0 0 6 | 2.5809 | 34.73 | 2 | 400.6 | 2.7 | 45.4 | 2.4 |
| 2 2 4 | 2.5269 | 35.50 | 2 | 610.0 | 6.1 | 79.6 | 7.1 |
| −2 2 4 | 2.5036 | 35.84 | 2 | 1015.1 | 16.4 | 131.6 | 19.0 |
| 1 3 −3 | 2.4875 | 36.08 | 2 | 467.4 | 3.4 | 59.7 | 3.9 |
| 3 1 3 | 2.4834 | 36.14 | 2 | 474.3 | 3.5 | 60.6 | 4.0 |
| 3 1 −3 | 2.4299 | 36.96 | 2 | 476.6 | 3.4 | 61.2 | 3.9 |
| 2 −2 4 | 2.4183 | 37.15 | 2 | 702.2 | 7.3 | 93.7 | 9.0 |
| 2 2 −4 | 2.4115 | 37.26 | 2 | 427.8 | 2.7 | 58.7 | 3.5 |
| 1 3 4 | 2.4087 | 37.30 | 2 | 497.1 | 3.6 | 63.8 | 4.2 |
| 0 4 0 | 2.3309 | 38.59 | 2 | 1313.0 | 23.3 | 176.5 | 29.8 |
| 3 1 4 | 2.2933 | 39.25 | 2 | 444.0 | 2.6 | 57.8 | 3.1 |
| 0 4 −1 | 2.2847 | 39.41 | 2 | 311.6 | 1.3 | 43.4 | 1.7 |
| 2 2 5 | 2.2808 | 39.48 | 2 | 1044.8 | 14.0 | 143.0 | 18.8 |
| 1 3 −4 | 2.2737 | 39.61 | 2 | 444.2 | 2.5 | 58.0 | 3.1 |
| −2 2 5 | 2.2608 | 39.84 | 2 | 701.5 | 6.2 | 98.6 | 8.8 |
| 3 1 −4 | 2.2374 | 40.28 | 2 | 468.7 | 2.7 | 61.2 | 3.3 |
| 1 3 5 | 2.1965 | 41.06 | 2 | 462.9 | 2.5 | 60.8 | 3.2 |
| 4 0 0 | 2.1918 | 41.15 | 2 | 1475.7 | 25.5 | 201.7 | 34.7 |
| 2 −2 5 | 2.1824 | 41.34 | 2 | 866.6 | 8.7 | 121.4 | 12.5 |
| 2 2 −5 | 2.1749 | 41.49 | 2 | 1181.6 | 16.1 | 163.2 | 22.4 |
| 3 1 5 | 2.1013 | 43.01 | 2 | 435.2 | 2.0 | 58.1 | 2.7 |
| 1 3 −5 | 2.0690 | 43.72 | 2 | 434.2 | 1.9 | 58.2 | 2.6 |
| 0 4 4 | 2.0525 | 44.09 | 2 | 420.7 | 1.8 | 57.9 | 2.5 |
| 3 1 −5 | 2.0477 | 44.20 | 2 | 428.6 | 1.8 | 57.6 | 2.5 |
| 0 2 7 | 2.0471 | 44.21 | 2 | 474.7 | 2.3 | 69.1 | 3.6 |
| −2 2 6 | 2.0409 | 44.35 | 2 | 398.4 | 1.6 | 59.3 | 2.6 |
| 2 4 2 | 2.0219 | 44.79 | 2 | 573.7 | 3.2 | 83.8 | 5.2 |
| −2 4 2 | 2.0099 | 45.07 | 2 | 622.2 | 3.7 | 90.4 | 5.9 |
| 1 3 6 | 1.9980 | 45.35 | 2 | 412.6 | 1.6 | 55.8 | 2.2 |
| 2 −2 6 | 1.9716 | 46.00 | 2 | 643.4 | 3.8 | 93.3 | 6.1 |
| 2 4 −2 | 1.9650 | 46.16 | 2 | 436.3 | 1.7 | 58.3 | 2.4 |
| 2 −4 2 | 1.9613 | 46.25 | 2 | 383.2 | 1.3 | 50.8 | 1.8 |
| 2 4 3 | 1.9542 | 46.43 | 2 | 488.8 | 2.1 | 66.6 | 3.1 |
| −2 4 3 | 1.9415 | 46.75 | 2 | 422.3 | 1.6 | 57.4 | 2.2 |
| −4 2 2 | 1.9265 | 47.14 | 2 | 329.2 | 0.9 | 50.3 | 1.7 |
| 3 1 6 | 1.9204 | 47.29 | 2 | 438.6 | 1.6 | 60.1 | 2.4 |
| 0 4 5 | 1.9190 | 47.33 | 2 | 965.0 | 8.0 | 139.4 | 13.0 |
| 1 3 −6 | 1.8828 | 48.30 | 2 | 424.6 | 1.5 | 58.4 | 2.2 |
| 4 2 3 | 1.8757 | 48.50 | 2 | 417.4 | 1.4 | 56.2 | 2.0 |
| 3 1 −6 | 1.8713 | 48.62 | 2 | 389.5 | 1.2 | 53.9 | 1.9 |
| −2 2 7 | 1.8478 | 49.27 | 2 | 505.5 | 2.0 | 72.2 | 3.3 |
| 0 2 8 | 1.8272 | 49.87 | 2 | 531.3 | 2.1 | 73.8 | 3.3 |
| 1 −5 0 | 1.8221 | 50.02 | 2 | 370.2 | 1.0 | 51.8 | 1.6 |
| −1 5 1 | 1.8218 | 50.03 | 2 | 391.1 | 1.2 | 54.5 | 1.8 |
| 1 3 7 | 1.8194 | 50.10 | 2 | 378.5 | 1.1 | 52.8 | 1.7 |
| 0 4 −5 | 1.8105 | 50.36 | 2 | 1284.8 | 12.3 | 187.1 | 21.1 |
| 1 −5 1 | 1.7977 | 50.74 | 2 | 356.8 | 0.9 | 49.9 | 1.5 |
| −1 5 2 | 1.7968 | 50.77 | 2 | 388.6 | 1.1 | 54.1 | 1.7 |
| 4 0 5 | 1.7961 | 50.79 | 2 | 1267.4 | 11.7 | 185.8 | 20.5 |
| 2 −2 7 | 1.7877 | 51.05 | 2 | 683.3 | 3.4 | 95.7 | 5.4 |
| 4 0 −5 | 1.7822 | 51.22 | 2 | 1267.5 | 11.5 | 186.5 | 20.4 |
| 2 2 −7 | 1.7808 | 51.26 | 2 | 388.5 | 1.1 | 54.5 | 1.7 |
| 2 0 −8 | 1.7653 | 51.74 | 2 | 400.9 | 1.1 | 54.3 | 1.7 |
| 3 1 7 | 1.7564 | 52.02 | 2 | 424.4 | 1.2 | 59.7 | 2.0 |
| 1 −5 2 | 1.7514 | 52.18 | 2 | 360.3 | 0.9 | 50.9 | 1.5 |
| −1 5 3 | 1.7500 | 52.23 | 2 | 357.6 | 0.9 | 50.4 | 1.4 |
| 5 −1 0 | 1.7217 | 53.16 | 2 | 355.6 | 0.8 | 50.6 | 1.4 |
| 1 3 −7 | 1.7176 | 53.29 | 2 | 398.1 | 1.0 | 56.4 | 1.7 |
| 3 1 −7 | 1.7125 | 53.46 | 2 | 363.4 | 0.9 | 51.8 | 1.5 |
| −5 1 1 | 1.7117 | 53.49 | 2 | 371.2 | 0.9 | 52.7 | 1.5 |
| 2 2 8 | 1.6924 | 54.15 | 2 | 386.2 | 0.9 | 53.1 | 1.5 |
| 1 −5 3 | 1.6881 | 54.30 | 2 | 373.4 | 0.9 | 53.2 | 1.5 |
| −2 2 8 | 1.6808 | 54.56 | 2 | 655.5 | 2.7 | 92.0 | 4.5 |
| 1 3 8 | 1.6620 | 55.22 | 2 | 365.6 | 0.8 | 52.8 | 1.4 |
| 0 2 9 | 1.6468 | 55.78 | 2 | 431.4 | 1.1 | 61.8 | 2.0 |
| 2 −2 8 | 1.6289 | 56.45 | 2 | 786.6 | 3.5 | 112.9 | 6.4 |
| 2 2 −8 | 1.6226 | 56.68 | 2 | 529.6 | 1.6 | 75.8 | 2.9 |
| 1 −5 4 | 1.6134 | 57.04 | 2 | 369.7 | 0.8 | 53.6 | 1.4 |
| 3 1 8 | 1.6106 | 57.15 | 2 | 375.5 | 0.8 | 54.6 | 1.5 |
| 4 4 0 | 1.6008 | 57.53 | 2 | 661.7 | 2.4 | 104.5 | 5.3 |
| 4 4 1 | 1.6001 | 57.56 | 2 | 335.5 | 0.6 | 54.8 | 1.5 |
| 4 −4 0 | 1.5928 | 57.84 | 2 | 1302.3 | 9.2 | 198.7 | 19.0 |
| −4 4 1 | 1.5902 | 57.95 | 2 | 405.2 | 0.9 | 54.2 | 1.4 |
| 4 4 −1 | 1.5846 | 58.17 | 2 | 637.0 | 2.2 | 96.6 | 4.5 |
| 4 4 2 | 1.5826 | 58.25 | 2 | 540.0 | 1.6 | 81.0 | 3.1 |
| 2 4 7 | 1.5536 | 59.45 | 2 | 761.7 | 3.0 | 119.9 | 6.6 |
| 4 4 −2 | 1.5530 | 59.47 | 2 | 675.2 | 2.3 | 98.1 | 4.4 |
| 4 4 3 | 1.5499 | 59.60 | 2 | 645.9 | 2.1 | 93.4 | 4.0 |
| 0 0 10 | 1.5485 | 59.66 | 2 | 1256.0 | 8.0 | 195.0 | 17.5 |
| 2 2 9 | 1.5465 | 59.75 | 2 | 549.4 | 1.5 | 82.8 | 3.1 |
| −2 4 7 | 1.5436 | 59.87 | 2 | 803.1 | 3.2 | 126.2 | 7.3 |
| 0 6 2 | 1.5417 | 59.95 | 2 | 562.7 | 1.6 | 91.7 | 3.8 |
| −2 2 9 | 1.5367 | 60.17 | 2 | 838.6 | 3.5 | 126.2 | 7.2 |
| 0 6 3 | 1.5135 | 61.19 | 2 | 614.7 | 1.8 | 93.4 | 3.9 |
| 4 4 −3 | 1.5088 | 61.40 | 2 | 651.2 | 2.0 | 98.0 | 4.2 |
| 0 6 −2 | 1.5061 | 61.52 | 2 | 578.7 | 1.6 | 86.8 | 3.3 |
| 4 4 4 | 1.5048 | 61.58 | 2 | 715.5 | 2.4 | 108.7 | 5.2 |
| 4 2 7 | 1.5034 | 61.64 | 2 | 427.5 | 0.9 | 70.4 | 2.2 |
| 2 −2 9 | 1.4920 | 62.17 | 2 | 666.5 | 2.1 | 103.0 | 4.6 |
| −4 2 7 | 1.4888 | 62.32 | 2 | 547.2 | 1.4 | 88.3 | 3.4 |
| 2 2 −9 | 1.4864 | 62.43 | 2 | 474.3 | 1.0 | 74.7 | 2.4 |
| 0 6 4 | 1.4732 | 63.05 | 2 | 446.1 | 0.9 | 66.3 | 1.9 |
| 2 6 0 | 1.4670 | 63.35 | 2 | 1058.1 | 5.0 | 167.3 | 11.8 |
| 0 6 −3 | 1.4638 | 63.50 | 2 | 331.0 | 0.5 | 58.5 | 1.4 |
| 2 −6 0 | 1.4624 | 63.57 | 2 | 685.2 | 2.1 | 111.2 | 5.2 |
| 4 4 −4 | 1.4551 | 63.93 | 2 | 409.7 | 0.7 | 67.1 | 1.9 |
| 2 4 8 | 1.4536 | 64.00 | 2 | 373.5 | 0.6 | 58.7 | 1.4 |
| 4 4 5 | 1.4504 | 64.16 | 2 | 435.2 | 0.8 | 74.2 | 2.3 |
| 2 −6 1 | 1.4486 | 64.25 | 2 | 459.9 | 0.9 | 72.2 | 2.1 |
| −4 4 5 | 1.4372 | 64.82 | 2 | 1000.8 | 4.2 | 161.2 | 10.6 |
| 2 −6 2 | 1.4230 | 65.55 | 2 | 408.0 | 0.7 | 60.6 | 1.5 |
| 2 2 10 | 1.4207 | 65.66 | 2 | 611.4 | 1.5 | 102.7 | 4.2 |
| −2 2 10 | 1.4124 | 66.10 | 2 | 368.5 | 0.5 | 65.9 | 1.7 |
| 4 2 8 | 1.4103 | 66.21 | 2 | 435.7 | 0.8 | 67.3 | 1.8 |
| 4 −4 5 | 1.3965 | 66.95 | 2 | 1284.6 | 6.5 | 207.2 | 16.7 |
| 6 2 0 | 1.3963 | 66.96 | 2 | 1282.5 | 6.5 | 207.2 | 16.7 |
| 4 4 −5 | 1.3952 | 67.02 | 2 | 704.2 | 1.9 | 117.7 | 5.4 |
| −2 6 4 | 1.3932 | 67.13 | 2 | 480.7 | 0.9 | 74.8 | 2.2 |
| 6 −2 0 | 1.3923 | 67.18 | 2 | 905.7 | 3.2 | 149.4 | 8.6 |
| 6 −2 1 | 1.3855 | 67.56 | 2 | 411.7 | 0.7 | 69.3 | 1.8 |
| 2 −2 10 | 1.3738 | 68.21 | 2 | 598.8 | 1.4 | 102.9 | 4.0 |
| 2 2 −10 | 1.3687 | 68.50 | 2 | 808.3 | 2.5 | 135.8 | 7.0 |
| 6 −2 2 | 1.3679 | 68.54 | 2 | 414.6 | 0.6 | 63.4 | 1.5 |
| 2 6 5 | 1.3575 | 69.14 | 2 | 768.1 | 2.2 | 127.3 | 6.0 |
| −2 6 5 | 1.3509 | 69.53 | 2 | 433.1 | 0.7 | 75.4 | 2.1 |
| −6 2 3 | 1.3478 | 69.72 | 2 | 416.6 | 0.6 | 63.6 | 1.5 |

### Limits

As a test, six supercells were drawn from the harmonic phonons' own distribution of displacements, with zero-point motion. This is the rms force that the harmonic constants miss in them, as a share of the whole, at the first of 100, 300 and 600 K where it passes 40%. A large share need not shift an element's mean frequency much.

| T (K) | All atoms of S6 | Sb | Tl | Bi |
| --- | --- | --- | --- | --- |
| 300 | 30% | 28% | 40% | 31% |
| 600 | 42% | 38% | 56% | 45% |

Texture, absorption, anomalous scattering and diffuse scattering are left out. Each ordering is periodic, so lines that come only from its order would be weaker, broader or absent in a disordered sample. In S6 42% of the rms force at 600 K isn't harmonic, so its values at that temperature and above are rough. For Tl in S6 40% of the rms force isn't harmonic at 300 K, so that element's motion is rough from there.

## Local structure and the atoms' vibrations of polymorph S6

The phonons here are calculated in the learned interatomic potential that was used for the structure search.

Total scattering and X-ray absorption fine structure see distances between atoms, blurred by vibration. Neighbours tend to move together, so the blur is less than their separate motions would give. For two atoms joined by the unit vector d, the mean square relative displacement is σ² = d·U₁·d + d·U₂·d − 2⟨(d·u₁)(d·u₂)⟩, where U is an atom's own mean square displacement and the last term is summed over all the phonons with their phases.

Polymorph S6's values are those of ordering S6 (P1, 40 atoms) alone. It stands for 100% of the weight at 300 K, which is its own and that of any other orderings that weren't calculated and are assigned to it. It is periodic, so disorder among the sites isn't included.

### Polymorph S6

The phonons are the learned potential's, from a supercell of 240 atoms and a mesh of 10×8×6 wave vectors. Distances are those of its static structure, with no thermal expansion.

#### Near contacts

Each row is a set of contacts that symmetry makes equal, in the first shell of its two elements. Two elements are listed if their shortest distance is within 1.25 times the larger of their nearest-neighbour distances. A shell ends at the widest gap in their distances that begins within 1.35 times the shortest. σ² is in Å². The last column is the share of the two atoms' separate motion at 300 K that their moving together removes.

| Pair | Length (Å) | In the primitive cell | σ² at 20 K | σ² at 100 K | σ² at 200 K | σ² at 300 K | σ² at 450 K | σ² at 600 K | Correlation |
| --- | --- | --- | --- | --- | --- | --- | --- | --- | --- |
| Sb–Sb | 2.898 | 1 | 0.0021 | 0.0028 | 0.0047 | 0.0067 | 0.0099 | 0.0131 | 78% |
| Sb–Sb | 2.904 | 1 | 0.0021 | 0.0029 | 0.0048 | 0.0070 | 0.0103 | 0.0136 | 78% |
| Sb–Sb | 2.907 | 1 | 0.0021 | 0.0029 | 0.0049 | 0.0071 | 0.0105 | 0.0138 | 76% |
| Sb–Sb | 2.911 | 1 | 0.0021 | 0.0029 | 0.0049 | 0.0071 | 0.0104 | 0.0138 | 77% |
| Sb–Sb | 2.913 | 1 | 0.0021 | 0.0029 | 0.0050 | 0.0072 | 0.0106 | 0.0140 | 77% |
| Sb–Sb | 2.915 | 1 | 0.0022 | 0.0030 | 0.0052 | 0.0075 | 0.0110 | 0.0146 | 75% |
| Sb–Sb | 2.915 | 1 | 0.0021 | 0.0030 | 0.0050 | 0.0073 | 0.0107 | 0.0142 | 77% |
| Sb–Sb | 2.915 | 1 | 0.0021 | 0.0030 | 0.0050 | 0.0072 | 0.0106 | 0.0141 | 77% |
| Sb–Sb | 2.916 | 1 | 0.0021 | 0.0029 | 0.0049 | 0.0071 | 0.0105 | 0.0139 | 77% |
| Sb–Sb | 2.917 | 1 | 0.0021 | 0.0029 | 0.0050 | 0.0072 | 0.0106 | 0.0140 | 76% |
| Sb–Sb | 2.917 | 1 | 0.0021 | 0.0030 | 0.0050 | 0.0072 | 0.0107 | 0.0141 | 77% |
| Sb–Sb | 2.919 | 1 | 0.0021 | 0.0030 | 0.0051 | 0.0073 | 0.0108 | 0.0143 | 77% |
| Sb–Sb | 2.921 | 1 | 0.0020 | 0.0027 | 0.0046 | 0.0066 | 0.0097 | 0.0128 | 76% |
| Sb–Sb | 2.921 | 1 | 0.0020 | 0.0027 | 0.0046 | 0.0066 | 0.0097 | 0.0128 | 76% |
| Sb–Sb | 2.922 | 1 | 0.0020 | 0.0028 | 0.0046 | 0.0066 | 0.0097 | 0.0129 | 75% |
| Sb–Sb | 2.923 | 1 | 0.0020 | 0.0027 | 0.0045 | 0.0065 | 0.0096 | 0.0128 | 76% |
| Sb–Sb | 2.923 | 1 | 0.0020 | 0.0027 | 0.0045 | 0.0065 | 0.0096 | 0.0128 | 75% |
| Sb–Sb | 2.923 | 1 | 0.0020 | 0.0028 | 0.0046 | 0.0066 | 0.0098 | 0.0129 | 75% |
| Sb–Sb | 2.924 | 1 | 0.0020 | 0.0027 | 0.0046 | 0.0066 | 0.0097 | 0.0128 | 75% |
| Sb–Sb | 2.924 | 1 | 0.0020 | 0.0027 | 0.0046 | 0.0066 | 0.0097 | 0.0128 | 75% |
| Sb–Sb | 2.924 | 1 | 0.0021 | 0.0028 | 0.0046 | 0.0066 | 0.0098 | 0.0130 | 76% |
| Sb–Sb | 2.924 | 1 | 0.0021 | 0.0028 | 0.0046 | 0.0067 | 0.0098 | 0.0130 | 76% |
| Sb–Sb | 2.925 | 1 | 0.0021 | 0.0028 | 0.0046 | 0.0067 | 0.0098 | 0.0130 | 75% |
| Sb–Sb | 2.926 | 1 | 0.0021 | 0.0028 | 0.0046 | 0.0067 | 0.0099 | 0.0131 | 75% |
| Sb–Sb | 2.926 | 1 | 0.0021 | 0.0028 | 0.0046 | 0.0067 | 0.0098 | 0.0130 | 75% |
| Sb–Sb | 2.926 | 1 | 0.0021 | 0.0028 | 0.0046 | 0.0067 | 0.0098 | 0.0130 | 75% |
| Sb–Sb | 2.927 | 1 | 0.0021 | 0.0028 | 0.0046 | 0.0067 | 0.0099 | 0.0131 | 75% |
| Sb–Sb | 2.927 | 1 | 0.0021 | 0.0028 | 0.0047 | 0.0067 | 0.0099 | 0.0131 | 75% |
| Sb–Sb | 2.977 | 1 | 0.0024 | 0.0036 | 0.0063 | 0.0091 | 0.0135 | 0.0180 | 67% |
| Sb–Sb | 2.978 | 1 | 0.0024 | 0.0036 | 0.0063 | 0.0091 | 0.0135 | 0.0179 | 67% |
| Sb–Sb | 2.994 | 1 | 0.0025 | 0.0040 | 0.0070 | 0.0102 | 0.0151 | 0.0201 | 63% |
| Sb–Sb | 2.995 | 1 | 0.0025 | 0.0039 | 0.0069 | 0.0101 | 0.0150 | 0.0199 | 63% |
| Sb–Sb | 3.217 | 1 | 0.0028 | 0.0051 | 0.0093 | 0.0136 | 0.0203 | 0.0270 | 53% |
| Sb–Sb | 3.219 | 1 | 0.0028 | 0.0051 | 0.0094 | 0.0138 | 0.0204 | 0.0272 | 53% |
| Sb–Sb | 3.220 | 1 | 0.0037 | 0.0079 | 0.0148 | 0.0220 | 0.0328 | 0.0436 | 35% |
| Sb–Sb | 3.226 | 1 | 0.0029 | 0.0052 | 0.0095 | 0.0140 | 0.0209 | 0.0277 | 53% |
| Sb–Sb | 3.227 | 1 | 0.0029 | 0.0052 | 0.0095 | 0.0140 | 0.0208 | 0.0277 | 53% |
| Sb–Sb | 3.241 | 1 | 0.0038 | 0.0084 | 0.0158 | 0.0234 | 0.0349 | 0.0464 | 32% |
| Sb–Sb | 3.286 | 1 | 0.0033 | 0.0066 | 0.0123 | 0.0181 | 0.0270 | 0.0359 | 40% |
| Sb–Sb | 3.305 | 1 | 0.0033 | 0.0068 | 0.0127 | 0.0187 | 0.0279 | 0.0371 | 39% |
| Sb–Sb | 3.318 | 1 | 0.0034 | 0.0071 | 0.0133 | 0.0197 | 0.0294 | 0.0391 | 39% |
| Sb–Sb | 3.321 | 1 | 0.0035 | 0.0074 | 0.0138 | 0.0205 | 0.0305 | 0.0406 | 39% |
| Sb–Sb | 3.342 | 1 | 0.0031 | 0.0059 | 0.0109 | 0.0160 | 0.0239 | 0.0318 | 40% |
| Sb–Sb | 3.346 | 1 | 0.0031 | 0.0059 | 0.0109 | 0.0161 | 0.0240 | 0.0319 | 40% |
| Sb–Sb | 3.356 | 1 | 0.0031 | 0.0061 | 0.0113 | 0.0167 | 0.0248 | 0.0330 | 39% |
| Sb–Sb | 3.356 | 1 | 0.0031 | 0.0061 | 0.0113 | 0.0167 | 0.0248 | 0.0330 | 39% |
| Sb–Sb | 3.364 | 1 | 0.0031 | 0.0062 | 0.0114 | 0.0168 | 0.0250 | 0.0332 | 38% |
| Sb–Sb | 3.366 | 1 | 0.0031 | 0.0062 | 0.0114 | 0.0168 | 0.0250 | 0.0333 | 38% |
| Sb–Sb | 3.370 | 1 | 0.0032 | 0.0062 | 0.0115 | 0.0170 | 0.0253 | 0.0336 | 38% |
| Sb–Sb | 3.370 | 1 | 0.0032 | 0.0063 | 0.0116 | 0.0172 | 0.0256 | 0.0340 | 36% |
| Sb–Sb | 3.372 | 1 | 0.0032 | 0.0063 | 0.0116 | 0.0171 | 0.0254 | 0.0338 | 37% |
| Sb–Sb | 3.374 | 1 | 0.0032 | 0.0064 | 0.0118 | 0.0174 | 0.0259 | 0.0344 | 36% |
| Sb–Sb | 3.383 | 1 | 0.0033 | 0.0066 | 0.0123 | 0.0181 | 0.0270 | 0.0359 | 34% |
| Sb–Sb | 3.383 | 1 | 0.0033 | 0.0066 | 0.0122 | 0.0181 | 0.0269 | 0.0358 | 34% |
| Sb–Sb | 3.393 | 1 | 0.0033 | 0.0067 | 0.0124 | 0.0183 | 0.0273 | 0.0363 | 33% |
| Sb–Sb | 3.394 | 1 | 0.0033 | 0.0067 | 0.0124 | 0.0183 | 0.0273 | 0.0363 | 33% |
| Sb–Sb | 3.400 | 1 | 0.0033 | 0.0068 | 0.0126 | 0.0186 | 0.0278 | 0.0369 | 32% |
| Sb–Sb | 3.403 | 1 | 0.0033 | 0.0068 | 0.0127 | 0.0188 | 0.0280 | 0.0373 | 32% |
| Tl–Sb | 3.323 | 1 | 0.0036 | 0.0093 | 0.0178 | 0.0265 | 0.0396 | 0.0527 | 45% |
| Tl–Sb | 3.366 | 1 | 0.0040 | 0.0108 | 0.0209 | 0.0312 | 0.0466 | 0.0621 | 44% |
| Tl–Sb | 3.410 | 1 | 0.0041 | 0.0114 | 0.0220 | 0.0327 | 0.0490 | 0.0652 | 35% |
| Tl–Sb | 3.410 | 1 | 0.0043 | 0.0120 | 0.0231 | 0.0345 | 0.0516 | 0.0687 | 33% |
| Tl–Sb | 3.423 | 1 | 0.0036 | 0.0095 | 0.0182 | 0.0271 | 0.0405 | 0.0539 | 37% |
| Tl–Sb | 3.479 | 1 | 0.0039 | 0.0105 | 0.0202 | 0.0301 | 0.0450 | 0.0600 | 32% |
| Tl–Sb | 3.491 | 1 | 0.0039 | 0.0109 | 0.0210 | 0.0313 | 0.0467 | 0.0623 | 29% |
| Tl–Sb | 3.503 | 1 | 0.0040 | 0.0113 | 0.0219 | 0.0326 | 0.0487 | 0.0649 | 28% |
| Tl–Sb | 3.513 | 1 | 0.0038 | 0.0102 | 0.0195 | 0.0291 | 0.0435 | 0.0579 | 31% |
| Tl–Sb | 3.519 | 1 | 0.0038 | 0.0105 | 0.0202 | 0.0301 | 0.0450 | 0.0599 | 28% |
| Tl–Sb | 3.547 | 1 | 0.0041 | 0.0116 | 0.0224 | 0.0334 | 0.0499 | 0.0665 | 26% |
| Tl–Sb | 3.551 | 1 | 0.0041 | 0.0114 | 0.0221 | 0.0329 | 0.0493 | 0.0656 | 27% |
| Tl–Sb | 3.561 | 1 | 0.0042 | 0.0122 | 0.0237 | 0.0353 | 0.0528 | 0.0703 | 24% |
| Tl–Sb | 3.563 | 1 | 0.0040 | 0.0111 | 0.0214 | 0.0319 | 0.0476 | 0.0635 | 26% |
| Tl–Sb | 3.572 | 1 | 0.0041 | 0.0118 | 0.0228 | 0.0340 | 0.0508 | 0.0677 | 24% |
| Tl–Sb | 3.591 | 1 | 0.0042 | 0.0123 | 0.0239 | 0.0356 | 0.0533 | 0.0710 | 23% |
| Tl–Sb | 3.591 | 1 | 0.0042 | 0.0119 | 0.0230 | 0.0342 | 0.0512 | 0.0682 | 24% |
| Tl–Sb | 3.638 | 1 | 0.0045 | 0.0133 | 0.0259 | 0.0386 | 0.0578 | 0.0770 | 19% |
| Tl–Sb | 3.650 | 1 | 0.0046 | 0.0138 | 0.0269 | 0.0401 | 0.0600 | 0.0800 | 20% |
| Tl–Sb | 3.651 | 1 | 0.0045 | 0.0134 | 0.0260 | 0.0388 | 0.0581 | 0.0774 | 20% |
| Bi–Sb | 2.988 | 1 | 0.0019 | 0.0029 | 0.0050 | 0.0073 | 0.0109 | 0.0144 | 77% |
| Bi–Sb | 2.990 | 1 | 0.0019 | 0.0029 | 0.0050 | 0.0072 | 0.0107 | 0.0142 | 76% |
| Bi–Sb | 2.997 | 1 | 0.0020 | 0.0030 | 0.0053 | 0.0077 | 0.0114 | 0.0151 | 77% |
| Bi–Sb | 2.998 | 1 | 0.0020 | 0.0030 | 0.0053 | 0.0077 | 0.0114 | 0.0152 | 75% |
| Bi–Sb | 3.000 | 1 | 0.0019 | 0.0029 | 0.0051 | 0.0075 | 0.0111 | 0.0147 | 75% |
| Bi–Sb | 3.000 | 1 | 0.0019 | 0.0030 | 0.0052 | 0.0076 | 0.0112 | 0.0149 | 75% |
| Bi–Sb | 3.001 | 1 | 0.0019 | 0.0030 | 0.0052 | 0.0076 | 0.0113 | 0.0150 | 73% |
| Bi–Sb | 3.003 | 1 | 0.0020 | 0.0031 | 0.0054 | 0.0080 | 0.0118 | 0.0157 | 74% |
| Bi–Sb | 3.007 | 1 | 0.0020 | 0.0030 | 0.0053 | 0.0078 | 0.0115 | 0.0152 | 75% |
| Bi–Sb | 3.007 | 1 | 0.0020 | 0.0030 | 0.0053 | 0.0078 | 0.0116 | 0.0154 | 72% |
| Bi–Sb | 3.011 | 1 | 0.0020 | 0.0030 | 0.0054 | 0.0078 | 0.0116 | 0.0154 | 72% |
| Bi–Sb | 3.013 | 1 | 0.0020 | 0.0031 | 0.0054 | 0.0079 | 0.0117 | 0.0155 | 72% |
| Bi–Sb | 3.274 | 1 | 0.0026 | 0.0052 | 0.0096 | 0.0141 | 0.0211 | 0.0280 | 50% |
| Bi–Sb | 3.282 | 1 | 0.0026 | 0.0052 | 0.0097 | 0.0143 | 0.0213 | 0.0283 | 49% |
| Bi–Sb | 3.296 | 1 | 0.0026 | 0.0054 | 0.0100 | 0.0148 | 0.0221 | 0.0293 | 47% |
| Bi–Sb | 3.302 | 1 | 0.0031 | 0.0070 | 0.0132 | 0.0196 | 0.0293 | 0.0390 | 40% |
| Bi–Sb | 3.309 | 1 | 0.0031 | 0.0072 | 0.0136 | 0.0201 | 0.0300 | 0.0400 | 40% |
| Bi–Sb | 3.313 | 1 | 0.0027 | 0.0056 | 0.0104 | 0.0153 | 0.0228 | 0.0304 | 46% |
| Bi–Sb | 3.314 | 1 | 0.0028 | 0.0059 | 0.0110 | 0.0162 | 0.0242 | 0.0322 | 47% |
| Bi–Sb | 3.318 | 1 | 0.0033 | 0.0080 | 0.0153 | 0.0228 | 0.0340 | 0.0453 | 33% |
| Bi–Sb | 3.324 | 1 | 0.0027 | 0.0058 | 0.0108 | 0.0160 | 0.0239 | 0.0318 | 46% |
| Bi–Sb | 3.325 | 1 | 0.0034 | 0.0082 | 0.0156 | 0.0231 | 0.0346 | 0.0460 | 33% |
| Bi–Sb | 3.326 | 1 | 0.0032 | 0.0074 | 0.0141 | 0.0210 | 0.0313 | 0.0417 | 37% |
| Bi–Sb | 3.340 | 1 | 0.0028 | 0.0062 | 0.0115 | 0.0171 | 0.0255 | 0.0339 | 44% |
| Bi–Sb | 3.340 | 1 | 0.0033 | 0.0077 | 0.0147 | 0.0218 | 0.0326 | 0.0434 | 35% |
| Bi–Sb | 3.344 | 1 | 0.0028 | 0.0060 | 0.0113 | 0.0167 | 0.0249 | 0.0331 | 44% |
| Bi–Sb | 3.379 | 1 | 0.0028 | 0.0061 | 0.0115 | 0.0171 | 0.0255 | 0.0339 | 42% |
| Bi–Sb | 3.391 | 1 | 0.0028 | 0.0062 | 0.0116 | 0.0173 | 0.0257 | 0.0342 | 42% |
| Bi–Sb | 3.417 | 1 | 0.0030 | 0.0070 | 0.0132 | 0.0196 | 0.0292 | 0.0389 | 40% |
| Bi–Sb | 3.430 | 1 | 0.0030 | 0.0069 | 0.0130 | 0.0193 | 0.0288 | 0.0384 | 39% |
| Tl–Tl | 3.145 | 1 | 0.0024 | 0.0055 | 0.0103 | 0.0153 | 0.0229 | 0.0305 | 73% |
| Tl–Tl | 3.148 | 1 | 0.0023 | 0.0053 | 0.0100 | 0.0149 | 0.0222 | 0.0296 | 72% |
| Tl–Tl | 3.149 | 1 | 0.0023 | 0.0053 | 0.0100 | 0.0148 | 0.0220 | 0.0293 | 72% |
| Tl–Tl | 3.150 | 1 | 0.0024 | 0.0053 | 0.0101 | 0.0150 | 0.0224 | 0.0298 | 72% |
| Tl–Tl | 3.159 | 1 | 0.0024 | 0.0057 | 0.0107 | 0.0159 | 0.0238 | 0.0317 | 72% |
| Tl–Tl | 3.162 | 1 | 0.0024 | 0.0056 | 0.0107 | 0.0159 | 0.0237 | 0.0316 | 73% |
| Tl–Tl | 3.163 | 1 | 0.0024 | 0.0055 | 0.0105 | 0.0156 | 0.0232 | 0.0309 | 71% |
| Tl–Tl | 3.173 | 1 | 0.0025 | 0.0059 | 0.0112 | 0.0166 | 0.0248 | 0.0330 | 71% |
| Tl–Tl | 3.351 | 1 | 0.0034 | 0.0096 | 0.0186 | 0.0278 | 0.0415 | 0.0553 | 62% |
| Tl–Tl | 3.363 | 1 | 0.0034 | 0.0097 | 0.0189 | 0.0282 | 0.0422 | 0.0562 | 61% |
| Tl–Tl | 3.364 | 1 | 0.0035 | 0.0100 | 0.0194 | 0.0289 | 0.0432 | 0.0576 | 61% |
| Tl–Tl | 3.367 | 1 | 0.0035 | 0.0100 | 0.0193 | 0.0288 | 0.0431 | 0.0574 | 60% |
| Tl–Tl | 3.380 | 1 | 0.0036 | 0.0108 | 0.0210 | 0.0313 | 0.0469 | 0.0624 | 54% |
| Tl–Tl | 3.387 | 1 | 0.0037 | 0.0110 | 0.0215 | 0.0320 | 0.0479 | 0.0639 | 54% |
| Tl–Tl | 3.424 | 1 | 0.0038 | 0.0116 | 0.0227 | 0.0339 | 0.0507 | 0.0675 | 55% |
| Tl–Tl | 3.439 | 1 | 0.0039 | 0.0119 | 0.0233 | 0.0348 | 0.0520 | 0.0693 | 53% |
| Tl–Tl | 3.510 | 1 | 0.0043 | 0.0140 | 0.0274 | 0.0409 | 0.0613 | 0.0817 | 47% |
| Tl–Tl | 3.513 | 1 | 0.0043 | 0.0139 | 0.0273 | 0.0408 | 0.0610 | 0.0813 | 47% |
| Tl–Tl | 3.514 | 1 | 0.0045 | 0.0148 | 0.0290 | 0.0433 | 0.0649 | 0.0864 | 37% |
| Tl–Tl | 3.521 | 1 | 0.0045 | 0.0149 | 0.0292 | 0.0437 | 0.0654 | 0.0872 | 37% |
| Tl–Tl | 3.652 | 1 | 0.0048 | 0.0165 | 0.0323 | 0.0483 | 0.0724 | 0.0965 | 32% |
| Tl–Tl | 3.751 | 1 | 0.0056 | 0.0202 | 0.0397 | 0.0594 | 0.0891 | 0.1187 | 20% |
| Tl–Tl | 3.790 | 1 | 0.0057 | 0.0206 | 0.0406 | 0.0608 | 0.0911 | 0.1214 | 24% |
| Tl–Tl | 3.870 | 1 | 0.0060 | 0.0224 | 0.0441 | 0.0660 | 0.0989 | 0.1318 | 13% |
| Tl–Bi | 3.347 | 1 | 0.0029 | 0.0076 | 0.0147 | 0.0218 | 0.0327 | 0.0435 | 52% |
| Tl–Bi | 3.385 | 1 | 0.0031 | 0.0085 | 0.0164 | 0.0245 | 0.0366 | 0.0488 | 51% |
| Tl–Bi | 3.393 | 1 | 0.0032 | 0.0086 | 0.0166 | 0.0248 | 0.0370 | 0.0493 | 48% |
| Tl–Bi | 3.408 | 1 | 0.0033 | 0.0092 | 0.0178 | 0.0266 | 0.0398 | 0.0530 | 44% |
| Tl–Bi | 3.412 | 1 | 0.0031 | 0.0085 | 0.0165 | 0.0245 | 0.0367 | 0.0489 | 47% |
| Tl–Bi | 3.417 | 1 | 0.0034 | 0.0098 | 0.0189 | 0.0282 | 0.0423 | 0.0563 | 41% |
| Tl–Bi | 3.421 | 1 | 0.0034 | 0.0099 | 0.0191 | 0.0285 | 0.0427 | 0.0569 | 42% |
| Tl–Bi | 3.434 | 1 | 0.0033 | 0.0094 | 0.0182 | 0.0272 | 0.0406 | 0.0541 | 42% |
| Tl–Bi | 3.434 | 1 | 0.0035 | 0.0103 | 0.0201 | 0.0300 | 0.0449 | 0.0598 | 38% |
| Tl–Bi | 3.438 | 1 | 0.0034 | 0.0098 | 0.0191 | 0.0285 | 0.0426 | 0.0567 | 46% |
| Tl–Bi | 3.440 | 1 | 0.0034 | 0.0098 | 0.0191 | 0.0284 | 0.0426 | 0.0567 | 39% |
| Tl–Bi | 3.468 | 1 | 0.0035 | 0.0102 | 0.0197 | 0.0294 | 0.0440 | 0.0587 | 44% |
| Tl–Bi | 3.761 | 1 | 0.0042 | 0.0136 | 0.0265 | 0.0396 | 0.0594 | 0.0791 | 13% |
| Tl–Bi | 3.803 | 1 | 0.0041 | 0.0132 | 0.0259 | 0.0387 | 0.0579 | 0.0772 | 13% |
| Tl–Bi | 3.812 | 1 | 0.0043 | 0.0139 | 0.0272 | 0.0406 | 0.0609 | 0.0811 | 10% |
| Tl–Bi | 3.836 | 1 | 0.0044 | 0.0143 | 0.0280 | 0.0418 | 0.0626 | 0.0834 | 10% |
| Tl–Bi | 3.845 | 1 | 0.0045 | 0.0151 | 0.0296 | 0.0443 | 0.0663 | 0.0883 | 7% |
| Tl–Bi | 3.879 | 1 | 0.0046 | 0.0153 | 0.0300 | 0.0449 | 0.0672 | 0.0896 | 8% |
| Tl–Bi | 3.882 | 1 | 0.0047 | 0.0162 | 0.0318 | 0.0475 | 0.0711 | 0.0948 | 7% |
| Tl–Bi | 3.903 | 1 | 0.0048 | 0.0163 | 0.0319 | 0.0477 | 0.0715 | 0.0953 | 7% |
| Tl–Bi | 3.913 | 1 | 0.0043 | 0.0140 | 0.0275 | 0.0411 | 0.0616 | 0.0820 | 9% |
| Tl–Bi | 3.926 | 1 | 0.0045 | 0.0148 | 0.0290 | 0.0433 | 0.0649 | 0.0864 | 8% |
| Tl–Bi | 3.970 | 1 | 0.0046 | 0.0156 | 0.0306 | 0.0458 | 0.0686 | 0.0914 | 4% |
| Tl–Bi | 4.128 | 1 | 0.0053 | 0.0187 | 0.0367 | 0.0549 | 0.0823 | 0.1097 | 1% |

Where a shell is narrow, a measurement sees its thermal σ² and the static variance of its lengths added together. By kind, and split at any gap of over 0.2 Å, these are:

| Pair | Contacts in the primitive cell | Mean length (Å) | Static variance (Å²) | Thermal σ² at 20 K (Å²) | At 300 K | Range of lengths (Å) | Range of σ² at 300 K |
| --- | --- | --- | --- | --- | --- | --- | --- |
| Sb–Sb from 2.90 Å | 32 | 2.927 | 0.0005 | 0.0021 | 0.0072 | 2.898 to 2.995 | 0.0065 to 0.0102 |
| Sb–Sb from 3.22 Å | 26 | 3.329 | 0.0040 | 0.0032 | 0.0175 | 3.217 to 3.403 | 0.0136 to 0.0234 |
| Tl–Sb | 20 | 3.518 | 0.0082 | 0.0041 | 0.0330 | 3.323 to 3.651 | 0.0265 to 0.0401 |
| Bi–Sb from 2.99 Å | 12 | 3.001 | 0.0001 | 0.0019 | 0.0077 | 2.988 to 3.013 | 0.0072 to 0.0080 |
| Bi–Sb from 3.27 Å | 18 | 3.335 | 0.0018 | 0.0029 | 0.0181 | 3.274 to 3.430 | 0.0141 to 0.0231 |
| Tl–Tl | 24 | 3.394 | 0.0457 | 0.0037 | 0.0322 | 3.145 to 3.870 | 0.0148 to 0.0660 |
| Tl–Bi from 3.35 Å | 12 | 3.416 | 0.0009 | 0.0033 | 0.0269 | 3.347 to 3.468 | 0.0218 to 0.0300 |
| Tl–Bi from 3.76 Å | 12 | 3.888 | 0.0084 | 0.0045 | 0.0442 | 3.761 to 4.128 | 0.0387 to 0.0549 |

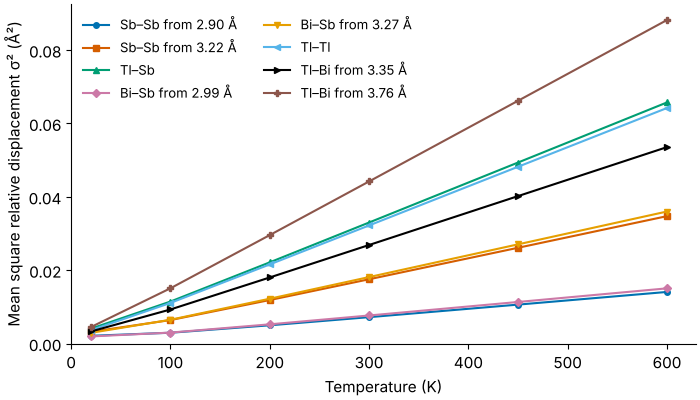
The mean σ² of each kind of near contact in S6. A stiff bond has a small value that rises slowly.

#### Pair distribution

Every pair within 13.5 Å adds a Gaussian of variance σ² at its distance. With ρᵢⱼ(r) the pairs of two elements per Å and per atom, each counted from both of its atoms, ρ the atoms per Å³ and w an element's weight, G(r) = Σ wᵢ·wⱼ·ρᵢⱼ(r)/(⟨w⟩²·r) − 4πr·ρ. Here ρ = 1/29.939. For X-rays w is taken as the atomic number, and for neutrons it is the natural element's scattering length in pymatgen's table. At 300 K, in 1/Å²:

| r (Å) | X-rays | neutrons |
| --- | --- | --- |
| 1.20 | −0.50 | −0.50 |
| 1.30 | −0.55 | −0.55 |
| 1.40 | −0.59 | −0.59 |
| 1.50 | −0.63 | −0.63 |
| 1.60 | −0.67 | −0.67 |
| 1.70 | −0.71 | −0.71 |
| 1.80 | −0.76 | −0.76 |
| 1.90 | −0.80 | −0.80 |
| 2.00 | −0.84 | −0.84 |
| 2.10 | −0.88 | −0.88 |
| 2.20 | −0.92 | −0.92 |
| 2.30 | −0.97 | −0.97 |
| 2.40 | −1.01 | −1.01 |
| 2.50 | −1.05 | −1.05 |
| 2.60 | −1.09 | −1.09 |
| 2.70 | −1.07 | −1.07 |
| 2.80 | −0.46 | −0.44 |
| 2.90 | 1.13 | 1.16 |
| 3.00 | 1.45 | 1.46 |
| 3.10 | 0.93 | 0.92 |
| 3.20 | 1.38 | 1.38 |
| 3.30 | 2.07 | 2.06 |
| 3.40 | 2.05 | 2.03 |
| 3.50 | 1.31 | 1.30 |
| 3.60 | 0.45 | 0.44 |
| 3.70 | −0.13 | −0.14 |
| 3.80 | −0.43 | −0.44 |
| 3.90 | −0.58 | −0.59 |
| 4.00 | −0.60 | −0.61 |
| 4.10 | −0.33 | −0.33 |
| 4.20 | 0.42 | 0.43 |
| 4.30 | 1.35 | 1.36 |
| 4.40 | 1.74 | 1.75 |
| 4.50 | 1.24 | 1.23 |
| 4.60 | 0.16 | 0.15 |
| 4.70 | −0.87 | −0.88 |
| 4.80 | −1.45 | −1.46 |
| 4.90 | −1.54 | −1.55 |
| 5.00 | −1.27 | −1.28 |
| 5.10 | −0.76 | −0.76 |
| 5.20 | −0.22 | −0.22 |
| 5.30 | 0.10 | 0.10 |
| 5.40 | 0.09 | 0.08 |
| 5.50 | −0.16 | −0.17 |
| 5.60 | −0.48 | −0.48 |
| 5.70 | −0.72 | −0.72 |
| 5.80 | −0.80 | −0.81 |
| 5.90 | −0.72 | −0.72 |
| 6.00 | −0.41 | −0.42 |
| 6.10 | 0.18 | 0.18 |
| 6.20 | 0.83 | 0.83 |
| 6.30 | 0.93 | 0.92 |
| 6.40 | 0.37 | 0.37 |
| 6.50 | −0.08 | −0.08 |
| 6.60 | 0.17 | 0.18 |
| 6.70 | 0.93 | 0.94 |
| 6.80 | 1.51 | 1.51 |
| 6.90 | 1.34 | 1.34 |
| 7.00 | 0.58 | 0.56 |
| 7.10 | −0.18 | −0.20 |
| 7.20 | −0.45 | −0.47 |
| 7.30 | −0.12 | −0.13 |
| 7.40 | 0.55 | 0.55 |
| 7.50 | 1.12 | 1.14 |
| 7.60 | 1.23 | 1.26 |
| 7.70 | 0.86 | 0.87 |
| 7.80 | 0.25 | 0.26 |
| 7.90 | −0.38 | −0.37 |
| 8.00 | −0.98 | −0.97 |

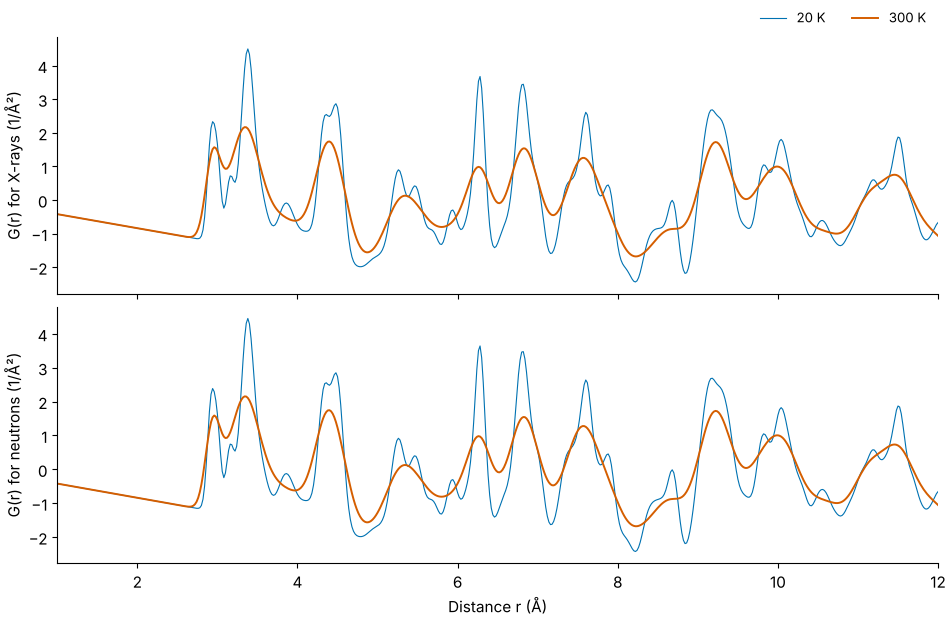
The reduced pair distribution function of S6 at 20 and 300 K, weighted for X-rays and for neutrons. The peaks' widths come from harmonic vibration alone, with no instrument's blur.

#### Kinetic energies and isotopes

An atom's kinetic energy K is half of its share of every mode's energy, and its mean force constant is its mass times its mean square angular frequency. K exceeds the classical 3kT/2 by an amount that, when hot, goes as the force constant over the mass, so among one element's sites the stiffest draws the heavy isotopes most. Modes too soft to count elsewhere are given their classical energy here. For a nominal isotope one unit heavier than the element's mean mass m, whether or not it has one, ln β = (K/kT − 3/2)/(m + 1), to first order in the mass. For the first site below at 300 K that is (39.551/25.852 − 1.5)/(121.76 + 1) = 0.24×10⁻³. Between two phases at equilibrium the difference of their 1000 ln β is the vibrational part of the fractionation, per thousand. In the heaviest elements the nucleus's size matters more.

| Element | Atoms | Nearest neighbour (Å) | K at 20 K (meV) | K at 300 K | K at 600 K | Force constant (N/m) | 1000 ln β at 300 K | At 600 K |
| --- | --- | --- | --- | --- | --- | --- | --- | --- |
| Sb | 1 | 2.913 | 9.044 | 39.551 | 77.944 | 75 | 0.24 | 0.06 |
| Sb | 1 | 2.913 | 9.380 | 39.631 | 77.985 | 83 | 0.27 | 0.07 |
| Sb | 1 | 2.911 | 9.398 | 39.634 | 77.986 | 83 | 0.27 | 0.07 |
| Sb | 1 | 2.904 | 8.180 | 39.427 | 77.882 | 63 | 0.20 | 0.05 |
| Sb | 1 | 2.923 | 9.152 | 39.581 | 77.959 | 78 | 0.25 | 0.06 |
| Sb | 1 | 2.923 | 9.135 | 39.579 | 77.958 | 78 | 0.25 | 0.06 |
| Sb | 1 | 2.921 | 9.096 | 39.573 | 77.955 | 77 | 0.25 | 0.06 |
| Sb | 1 | 2.921 | 9.092 | 39.572 | 77.955 | 77 | 0.25 | 0.06 |
| Sb | 1 | 2.904 | 9.094 | 39.570 | 77.954 | 77 | 0.25 | 0.06 |
| Sb | 1 | 2.916 | 9.395 | 39.634 | 77.986 | 83 | 0.27 | 0.07 |
| Sb | 1 | 2.907 | 9.128 | 39.573 | 77.955 | 77 | 0.25 | 0.06 |
| Sb | 1 | 2.915 | 8.989 | 39.543 | 77.940 | 74 | 0.24 | 0.06 |
| Sb | 1 | 2.898 | 8.242 | 39.441 | 77.889 | 64 | 0.21 | 0.05 |
| Sb | 1 | 2.919 | 9.370 | 39.629 | 77.984 | 83 | 0.27 | 0.07 |
| Sb | 1 | 2.915 | 9.069 | 39.562 | 77.950 | 76 | 0.25 | 0.06 |
| Sb | 1 | 2.917 | 9.364 | 39.628 | 77.983 | 83 | 0.27 | 0.07 |
| Sb | 1 | 2.917 | 9.377 | 39.630 | 77.984 | 83 | 0.27 | 0.07 |
| Sb | 1 | 2.925 | 9.100 | 39.572 | 77.955 | 77 | 0.25 | 0.06 |
| Sb | 1 | 2.926 | 9.092 | 39.571 | 77.954 | 77 | 0.25 | 0.06 |
| Sb | 1 | 2.924 | 9.085 | 39.571 | 77.954 | 77 | 0.25 | 0.06 |
| Sb | 1 | 2.924 | 9.101 | 39.573 | 77.955 | 77 | 0.25 | 0.06 |
| Sb | 1 | 2.915 | 9.002 | 39.545 | 77.941 | 74 | 0.24 | 0.06 |
| Sb | 1 | 2.915 | 9.389 | 39.632 | 77.985 | 83 | 0.27 | 0.07 |
| Sb | 1 | 2.911 | 9.057 | 39.553 | 77.945 | 75 | 0.24 | 0.06 |
| Sb | 1 | 2.898 | 9.062 | 39.566 | 77.952 | 77 | 0.25 | 0.06 |
| Sb | 1 | 2.915 | 9.375 | 39.631 | 77.984 | 83 | 0.27 | 0.07 |
| Tl | 1 | 3.148 | 5.036 | 38.999 | 77.667 | 36 | 0.04 | 0.01 |
| Tl | 1 | 3.162 | 4.975 | 38.992 | 77.663 | 35 | 0.04 | 0.01 |
| Tl | 1 | 3.145 | 5.050 | 38.999 | 77.667 | 36 | 0.04 | 0.01 |
| Tl | 1 | 3.148 | 5.024 | 38.998 | 77.666 | 36 | 0.04 | 0.01 |
| Tl | 1 | 3.149 | 4.994 | 38.994 | 77.664 | 35 | 0.04 | 0.01 |
| Tl | 1 | 3.145 | 5.090 | 39.003 | 77.669 | 37 | 0.04 | 0.01 |
| Tl | 1 | 3.159 | 5.057 | 38.999 | 77.667 | 36 | 0.04 | 0.01 |
| Tl | 1 | 3.149 | 4.948 | 38.990 | 77.662 | 34 | 0.04 | 0.01 |
| Bi | 1 | 3.000 | 6.177 | 39.140 | 77.737 | 60 | 0.07 | 0.02 |
| Bi | 1 | 3.007 | 6.165 | 39.137 | 77.736 | 60 | 0.07 | 0.02 |
| Bi | 1 | 2.997 | 6.204 | 39.144 | 77.740 | 61 | 0.07 | 0.02 |
| Bi | 1 | 2.990 | 6.222 | 39.146 | 77.740 | 61 | 0.07 | 0.02 |
| Bi | 1 | 3.000 | 6.217 | 39.143 | 77.739 | 61 | 0.07 | 0.02 |
| Bi | 1 | 2.988 | 6.234 | 39.150 | 77.742 | 62 | 0.07 | 0.02 |

### Limits

As a test, six supercells were drawn from the harmonic phonons' own distribution of displacements, with zero-point motion. This is the rms force that the harmonic constants miss in them, as a share of the whole, at the first of 100, 300 and 600 K where it passes 40%. A large share need not shift an element's mean frequency much.

| T (K) | All atoms of S6 | Sb | Tl | Bi |
| --- | --- | --- | --- | --- |
| 300 | 30% | 28% | 40% | 31% |
| 600 | 42% | 38% | 56% | 45% |

The motion is harmonic, so the peaks are symmetric. These values have no error bar of their own. In S6 42% of the rms force at 600 K isn't harmonic, so its values at that temperature and above are rough. For Tl in S6 40% of the rms force isn't harmonic at 300 K, so that element's motion is rough from there.

## Optical properties of Tl4Bi3Sb13 in polymorph S6

Values are for ordering S6 (P1) alone. It stands for 100% of this polymorph's weight at 300 K, which includes any orderings that have no DFT of their own.

#### Set-up

The cell has 40 atoms, and these vectors in Å, which fix the axes x, y and z and all fractional coordinates: a₁ = (8.7403, -0.0025, -0.0135); a₂ = (0.0387, 9.2617, 0.0721); a₃ = (0.0964, 0.6937, 15.4432). The ground state is that of r²SCAN+rVV10 in VASP, at 600 eV on a 4×4×2 mesh, with 612 valence electrons.

```
       N       E                     dE             d eps       ncg     rms          rms(c)
DAV:   1    -0.142583948041E+04   -0.14258E+04   -0.10263E+01 21176   0.248E+01    0.178E+00
DAV:   2    -0.142585881039E+04   -0.19330E-01   -0.16223E+00 24488   0.193E+01    0.105E+00
DAV:   3    -0.142588953487E+04   -0.30724E-01   -0.31406E-01 25320   0.119E+01    0.702E-01
DAV:   4    -0.142591087001E+04   -0.21335E-01   -0.14283E-01 27152   0.423E+00    0.461E-01
DAV:   5    -0.142591578659E+04   -0.49166E-02   -0.28155E-02 25336   0.244E+00    0.305E-01
DAV:   6    -0.142591729894E+04   -0.15123E-02   -0.90793E-03 26784   0.134E+00    0.112E-01
DAV:   7    -0.142591735765E+04   -0.58710E-04   -0.20330E-03 25768   0.650E-01    0.488E-02
DAV:   8    -0.142591735656E+04    0.10924E-05   -0.57492E-04 21872   0.258E-01    0.315E-02
DAV:   9    -0.142591733643E+04    0.20124E-04   -0.14889E-04 15856   0.175E-01    0.135E-02
DAV:  10    -0.142591737150E+04   -0.35070E-04   -0.18905E-05  9400   0.152E-01    0.721E-03
DAV:  11    -0.142591736493E+04    0.65744E-05   -0.10939E-05  9304   0.620E-02
   1 F= -.14259174E+04 E0= -.14258971E+04  d E =-.405708E-01
```

Its density was then held while many empty bands were found on other meshes. ε₂ is the sum of the squared dipoles of all the vertical transitions at each energy, broadened by Gaussians of 0.2 eV, and ε₁ follows from it by the Kramers–Kronig relation. This treats electrons and holes as independent, so it has no excitons, no local fields and no transitions that need a phonon. These are the optical run's main settings.

```
ENCUT = 600
NBANDS = 651
ISMEAR = 0
SIGMA = 0.2
METAGGA = R2SCAN
LUSE_VDW = True
BPARAM = 11.95
CPARAM = 0.0093
ICHARG = 11
LOPTICS = True
OMEGAMAX = 120
NEDOS = 12001
CSHIFT = 0.01
```

#### Convergence

Bands cross the Fermi level, so there is no gap, and the free electrons screen light with a plasma energy ωp, which their velocities at the Fermi level set. The run has no spin. Magnetic order or a larger cell, which it doesn't allow, could open a gap. A run is complete up to its top band's lowest level, measured from the Fermi level, and VASP rounds the number of bands up to suit its processors.

On the 2×2×2 mesh VASP gives this tensor of ωp², in eV²:

```
 plasma frequency squared (from intraband transitions)
       0.000      -0.000      -0.000
      -0.000       0.000       0.000
      -0.000       0.000       0.000
```

On the 3×2×2 mesh VASP gives this tensor of ωp², in eV²:

```
 plasma frequency squared (from intraband transitions)
       3.325       0.293      -0.462
       0.293       0.545       0.353
      -0.462       0.353       1.961
```

On the 3×3×2 mesh VASP gives this tensor of ωp², in eV²:

```
 plasma frequency squared (from intraband transitions)
       8.492      -0.410      -2.712
      -0.410       8.704       0.900
      -2.712       0.900       6.029
```

| Mesh | Distinct points | Bands | Complete to (eV) | ωp² along x (eV²) | Along y | Along z |
| --- | --- | --- | --- | --- | --- | --- |
| 2×2×2 | 8 | 656 | 21.04 | 0.00 | 0.00 | 0.00 |
| 3×2×2 | 8 | 656 | 20.86 | 3.33 | 0.55 | 1.96 |
| 3×3×2 | 10 | 656 | 20.93 | 8.49 | 8.70 | 6.03 |

A metal's sums are rough, so the meshes are averaged. Symmetry cancels the velocity at every point of the 2×2×2 mesh, so its ωp² is left out of the mean, and it takes the others'. The free electrons add −ωp² / (ω (ω + iγ)) to the tensor, with an assumed damping γ of 0.1 eV. VASP's mean ωp² is 4.843 eV², whose root is 2.20 eV. That is rough, and its filling is smeared by 0.2 eV. The calculation of the carriers, which interpolates the bands to a far denser mesh, gave principal plasma energies of 1.665, 1.831 and 2.624 eV. Those are used from here on, along their own axes: 1.665 eV along (0.33, 0.94, -0.10), 1.831 eV along (0.94, -0.33, 0.02) and 2.624 eV along (0.01, 0.10, 0.99).

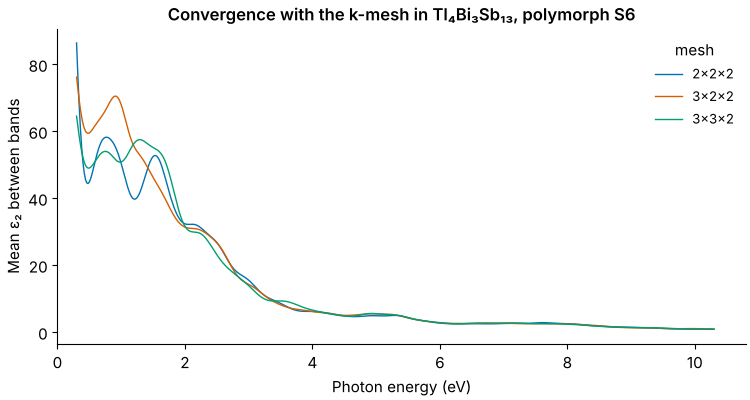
The mean ε₂ of transitions between bands on each k-mesh, as calculated, with no shift and no further smoothing.

#### The spectrum

 These are rows of VASP's imaginary part, every 0.1 eV and then every 0.5, on the 3×3×2 mesh, which has only the transitions between bands.

```
  frequency dependent IMAGINARY DIELECTRIC FUNCTION (independent particle, no local field effects) density-density
     E(ev)      X         Y         Z
    0.100000   61.866239   51.365273   55.538435
    0.200000   79.687143   61.956471   83.581597
    0.300000   62.159905   47.535913   83.900262
    0.400000   40.714983   39.744607   75.935677
    0.500000   29.724721   44.573585   72.708524
    0.600000   29.350082   49.852453   74.667145
    0.700000   34.973998   46.449596   79.501045
    0.800000   40.379371   38.805671   81.859759
    0.900000   44.261277   35.844793   75.125362
    1.000000   51.077364   39.781372   61.591908
    1.100000   61.863650   46.551543   50.669858
    1.200000   69.678752   50.991623   48.309384
    1.300000   68.763098   51.842558   51.880238
    1.400000   62.361585   52.111229   54.890747
    1.500000   57.008379   54.150864   54.308715
    1.600000   54.394232   56.530385   50.710233
    1.700000   51.457434   55.863267   44.350906
    1.800000   45.864191   50.711417   35.617362
    1.900000   39.081323   43.415319   27.377477
    2.000000   34.094850   38.189049   22.575592
    2.100000   31.920007   36.983769   21.079889
    2.200000   31.161913   37.472904   20.636168
    2.300000   29.523468   36.456549   19.835642
    2.400000   25.709803   33.410158   19.154534
    2.500000   20.969623   29.252061   19.191628
    2.600000   17.675996   24.876835   19.217124
    2.700000   16.264459   21.423684   18.304399
    2.800000   15.382711   19.466228   16.476566
    2.900000   14.239161   18.308251   14.188975
    3.000000   12.870720   16.790258   11.952306
    3.100000   11.224254   14.444999   10.417299
    3.200000    9.417528   11.958346    9.932417
    3.300000    8.057253   10.378195   10.130986
    3.400000    7.679572    9.884663   10.319483
    3.500000    8.186357    9.698086   10.070628
    3.600000    8.826569    9.184666    9.369681
    3.700000    8.795985    8.442186    8.488335
    3.800000    7.979242    7.676370    7.816948
    3.900000    6.897437    6.882828    7.582388
    4.000000    6.011527    6.120748    7.600279
    4.100000    5.448974    5.520872    7.426417
    4.200000    5.147136    5.144843    6.872089
    4.300000    4.975337    4.949691    6.117029
    4.400000    4.874523    4.824177    5.385731
    4.500000    4.837219    4.707347    4.862124
    4.600000    4.814165    4.651337    4.751242
    4.700000    4.843773    4.734747    5.172940
    4.800000    5.033183    4.954904    5.865113
    4.900000    5.282141    5.171456    6.197123
    5.000000    5.398494    5.234988    5.907474
    5.100000    5.454054    5.166399    5.407128
    5.200000    5.630190    5.042579    5.034111
    5.300000    5.777084    4.844550    4.712527
    5.400000    5.496639    4.540775    4.369336
    5.500000    4.780295    4.132802    4.061855
    5.600000    4.082450    3.672154    3.811058
    5.700000    3.650471    3.262498    3.585038
    5.800000    3.358914    2.981995    3.342316
    5.900000    3.092315    2.854960    3.062099
    6.000000    2.833426    2.819731    2.789284
    6.100000    2.565143    2.734609    2.622823
    6.200000    2.339379    2.543965    2.621374
    6.300000    2.250636    2.383569    2.748689
    6.400000    2.284022    2.398005    2.927050
    6.500000    2.340670    2.553242    3.071489
    6.600000    2.370679    2.730688    3.080522
    6.700000    2.382722    2.882635    2.920484
    6.800000    2.373582    3.020182    2.702582
    6.900000    2.353204    3.163983    2.553753
    7.000000    2.363253    3.310600    2.488524
    7.100000    2.391297    3.388296    2.475669
    7.200000    2.373020    3.336248    2.477731
    7.300000    2.315556    3.199488    2.436391
    7.400000    2.313247    3.058504    2.345854
    7.500000    2.416387    2.945713    2.253270
    7.600000    2.571737    2.839330    2.185167
    7.700000    2.685741    2.702603    2.182300
    7.800000    2.668013    2.542727    2.286331
    7.900000    2.498293    2.408267    2.431563
    8.000000    2.284667    2.322144    2.502128
    8.100000    2.113381    2.250848    2.464216
    8.200000    1.964623    2.165006    2.334553
    8.300000    1.835934    2.072170    2.141221
    8.400000    1.728104    1.963581    1.937604
    8.500000    1.601200    1.824685    1.769356
    8.600000    1.469801    1.685647    1.644093
    8.700000    1.393327    1.578479    1.553278
    8.800000    1.365656    1.504287    1.507388
    8.900000    1.322950    1.464074    1.507526
    9.000000    1.246436    1.452209    1.523165
    9.100000    1.184477    1.443963    1.531340
    9.200000    1.163453    1.423313    1.521642
    9.300000    1.145413    1.385474    1.472865
    9.400000    1.094788    1.328042    1.370761
    9.500000    1.024509    1.253213    1.242649
    9.600000    0.953678    1.163268    1.141101
    9.700000    0.885953    1.071385    1.093363
    9.800000    0.829225    1.004684    1.083554
    9.900000    0.788415    0.972494    1.079478
   10.000000    0.760527    0.953109    1.068131
   10.100000    0.746045    0.922756    1.046415
   10.200000    0.745161    0.882733    1.004085
   10.300000    0.755963    0.852496    0.941321
   10.500000    0.800606    0.836985    0.827117
   11.000000    0.722419    0.768452    0.750530
   11.500000    0.456716    0.539026    0.691195
   12.000000    0.554770    0.590013    0.678894
   12.500000    0.653592    0.713618    0.690635
   13.000000    0.637256    0.634786    0.725787
   13.500000    0.500815    0.509508    0.539346
   14.000000    0.418900    0.473807    0.522660
   14.500000    0.467857    0.464481    0.480685
   15.000000    0.459969    0.458642    0.474576
   15.500000    0.371123    0.371775    0.377903
   16.000000    0.402459    0.381986    0.321483
   16.500000    0.366042    0.375490    0.363807
   17.000000    0.294143    0.344052    0.306589
   17.500000    0.232788    0.231842    0.233980
   18.000000    0.204629    0.198125    0.202907
   18.500000    0.206181    0.218636    0.229119
   19.000000    0.174626    0.204861    0.234484
   19.500000    0.147171    0.159948    0.185148
   20.000000    0.138458    0.152995    0.185571
   20.500000    0.136221    0.130878    0.152588
```

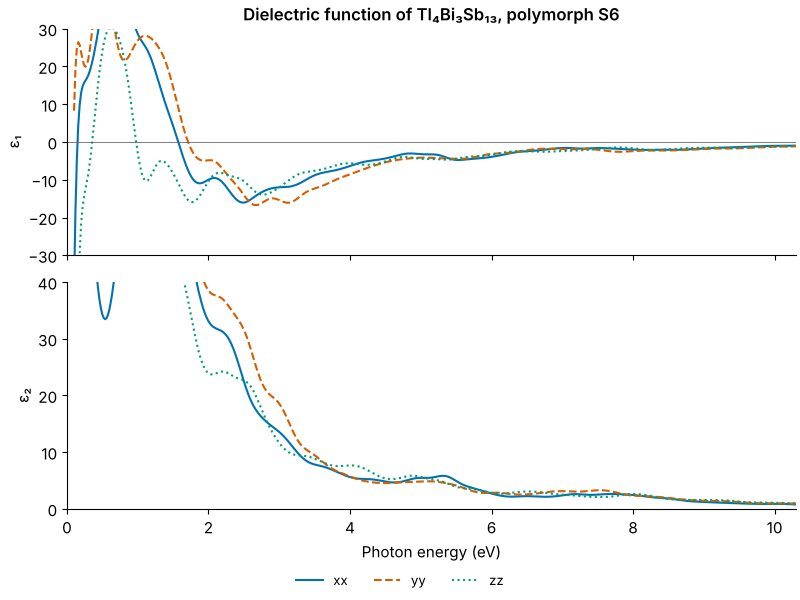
The real (top) and imaginary (bottom) diagonal parts of the dielectric tensor from independent transitions in r²SCAN+rVV10, with the free electrons' term. It is drawn from 0.1 eV, with the scales cut.

The table gives the tensor that results, in the axes above, each value as a mean over 0.02 eV. The complex index is n + ik = √ε, the absorption coefficient is α = 4πk/λ, and the reflectance face on is |(√ε − 1)/(√ε + 1)|². In the table n, k and α are those of the mean of the tensor's diagonal, and R is the mean over its three principal polarisations.

| Energy (eV) | ε₁ xx | ε₁ yy | ε₁ zz | ε₂ xx | ε₂ yy | ε₂ zz | n | k | α (1/µm) | R (%) |
| --- | --- | --- | --- | --- | --- | --- | --- | --- | --- | --- |
| 0.2 | 12.99 | 23.83 | -21.83 | 103.37 | 122.30 | 204.83 | 8.619 | 8.324 | 16.87 | 77.8 |
| 0.3 | 17.60 | 21.74 | -8.55 | 66.57 | 73.55 | 130.34 | 7.106 | 6.343 | 19.29 | 72.2 |
| 0.4 | 25.04 | 36.79 | 8.11 | 44.15 | 51.52 | 88.70 | 6.672 | 4.605 | 18.67 | 66.2 |
| 0.5 | 35.91 | 46.11 | 24.03 | 34.29 | 54.28 | 74.81 | 7.081 | 3.846 | 19.49 | 64.5 |
| 0.6 | 45.91 | 39.56 | 30.21 | 35.19 | 61.37 | 74.22 | 7.325 | 3.886 | 23.63 | 65.3 |
| 0.7 | 49.80 | 27.16 | 29.00 | 43.95 | 58.46 | 76.81 | 7.236 | 4.128 | 29.29 | 66.1 |
| 0.8 | 44.69 | 21.60 | 22.82 | 53.28 | 48.71 | 80.18 | 6.975 | 4.353 | 35.29 | 66.2 |
| 0.9 | 35.25 | 23.56 | 11.11 | 56.43 | 41.84 | 81.39 | 6.617 | 4.525 | 41.28 | 65.9 |
| 1.0 | 28.64 | 26.85 | -2.81 | 54.77 | 40.71 | 74.93 | 6.206 | 4.577 | 46.39 | 65.9 |
| 1.1 | 25.46 | 28.11 | -10.14 | 54.13 | 42.79 | 61.59 | 5.885 | 4.489 | 50.05 | 66.0 |
| 1.2 | 21.51 | 27.27 | -8.45 | 55.72 | 45.80 | 50.82 | 5.743 | 4.421 | 53.77 | 65.8 |
| 1.3 | 15.55 | 24.91 | -5.29 | 56.51 | 49.05 | 47.25 | 5.657 | 4.503 | 59.33 | 65.8 |
| 1.4 | 9.67 | 20.86 | -5.61 | 55.54 | 52.43 | 46.63 | 5.500 | 4.685 | 66.48 | 66.4 |
| 1.5 | 4.25 | 14.52 | -8.30 | 54.09 | 54.78 | 45.33 | 5.244 | 4.901 | 74.51 | 67.3 |
| 1.6 | -1.58 | 6.95 | -11.96 | 51.80 | 54.22 | 42.52 | 4.866 | 5.087 | 82.50 | 68.2 |
| 1.7 | -6.98 | 0.58 | -15.16 | 47.53 | 50.70 | 37.49 | 4.394 | 5.148 | 88.70 | 68.9 |
| 1.8 | -10.27 | -3.35 | -15.77 | 41.80 | 45.89 | 31.17 | 3.938 | 5.030 | 91.77 | 68.9 |
| 1.9 | -10.90 | -4.87 | -13.54 | 36.43 | 41.36 | 26.16 | 3.622 | 4.784 | 92.12 | 67.8 |
| 2.0 | -9.99 | -4.85 | -10.41 | 33.10 | 38.52 | 23.90 | 3.501 | 4.547 | 92.17 | 66.2 |
| 2.1 | -9.57 | -5.26 | -8.42 | 31.86 | 37.63 | 23.85 | 3.487 | 4.462 | 94.96 | 65.3 |
| 2.2 | -10.75 | -7.15 | -8.28 | 31.24 | 37.01 | 24.21 | 3.414 | 4.514 | 100.65 | 65.8 |
| 2.3 | -13.12 | -9.45 | -8.93 | 29.68 | 35.50 | 23.77 | 3.237 | 4.580 | 106.77 | 66.7 |
| 2.4 | -15.33 | -11.55 | -9.45 | 26.53 | 33.74 | 23.08 | 3.017 | 4.605 | 112.02 | 67.7 |
| 2.5 | -16.04 | -14.04 | -10.39 | 22.49 | 31.59 | 22.65 | 2.777 | 4.605 | 116.68 | 68.7 |
| 2.6 | -15.18 | -16.22 | -12.16 | 19.08 | 28.08 | 21.52 | 2.509 | 4.562 | 120.23 | 69.8 |
| 2.7 | -13.87 | -16.63 | -13.64 | 16.92 | 24.00 | 19.06 | 2.248 | 4.446 | 121.68 | 70.4 |
| 2.8 | -12.86 | -15.62 | -13.89 | 15.56 | 21.14 | 16.10 | 2.054 | 4.283 | 121.56 | 70.3 |
| 2.9 | -12.25 | -14.93 | -13.19 | 14.54 | 19.79 | 13.56 | 1.926 | 4.143 | 121.78 | 70.2 |
| 3.0 | -12.02 | -15.39 | -12.02 | 13.55 | 18.54 | 11.61 | 1.800 | 4.048 | 123.07 | 70.4 |
| 3.1 | -11.93 | -16.06 | -10.63 | 12.28 | 16.27 | 10.26 | 1.640 | 3.945 | 123.95 | 70.7 |
| 3.2 | -11.60 | -15.68 | -9.27 | 10.77 | 13.48 | 9.58 | 1.486 | 3.794 | 123.06 | 70.6 |
| 3.3 | -10.84 | -14.35 | -8.33 | 9.33 | 11.39 | 9.39 | 1.387 | 3.619 | 121.03 | 70.0 |
| 3.4 | -9.78 | -13.06 | -7.88 | 8.32 | 10.27 | 9.23 | 1.337 | 3.468 | 119.52 | 69.0 |
| 3.5 | -8.82 | -12.30 | -7.64 | 7.81 | 9.44 | 8.84 | 1.295 | 3.356 | 119.06 | 68.3 |
| 3.6 | -8.21 | -11.69 | -7.29 | 7.51 | 8.43 | 8.29 | 1.240 | 3.256 | 118.80 | 67.8 |
| 3.7 | -7.84 | -10.87 | -6.78 | 7.11 | 7.44 | 7.80 | 1.184 | 3.146 | 118.00 | 67.3 |
| 3.8 | -7.46 | -9.99 | -6.20 | 6.57 | 6.73 | 7.54 | 1.145 | 3.033 | 116.80 | 66.5 |
| 3.9 | -6.97 | -9.24 | -5.76 | 6.03 | 6.20 | 7.55 | 1.124 | 2.930 | 115.83 | 65.6 |
| 4.0 | -6.38 | -8.56 | -5.65 | 5.58 | 5.70 | 7.64 | 1.109 | 2.845 | 115.34 | 64.8 |
| 4.1 | -5.75 | -7.87 | -5.83 | 5.33 | 5.24 | 7.54 | 1.089 | 2.770 | 115.09 | 64.1 |
| 4.2 | -5.25 | -7.17 | -6.02 | 5.26 | 4.91 | 7.10 | 1.066 | 2.699 | 114.90 | 63.3 |
| 4.3 | -4.94 | -6.52 | -6.01 | 5.20 | 4.69 | 6.45 | 1.037 | 2.626 | 114.46 | 62.6 |
| 4.4 | -4.69 | -5.92 | -5.68 | 5.03 | 4.56 | 5.79 | 1.009 | 2.540 | 113.28 | 61.6 |
| 4.5 | -4.36 | -5.39 | -5.12 | 4.80 | 4.52 | 5.35 | 1.001 | 2.441 | 111.35 | 59.8 |
| 4.6 | -3.92 | -4.96 | -4.51 | 4.64 | 4.57 | 5.22 | 1.025 | 2.348 | 109.47 | 57.3 |
| 4.7 | -3.42 | -4.65 | -4.06 | 4.70 | 4.64 | 5.40 | 1.077 | 2.281 | 108.68 | 54.7 |
| 4.8 | -3.09 | -4.42 | -3.96 | 5.00 | 4.69 | 5.72 | 1.136 | 2.262 | 110.02 | 53.1 |
| 4.9 | -3.07 | -4.25 | -4.21 | 5.33 | 4.75 | 5.84 | 1.164 | 2.280 | 113.24 | 53.0 |
| 5.0 | -3.23 | -4.16 | -4.45 | 5.44 | 4.81 | 5.61 | 1.152 | 2.296 | 116.38 | 53.5 |
| 5.1 | -3.28 | -4.16 | -4.49 | 5.44 | 4.84 | 5.31 | 1.133 | 2.294 | 118.57 | 53.8 |
| 5.2 | -3.32 | -4.24 | -4.51 | 5.60 | 4.80 | 5.11 | 1.123 | 2.299 | 121.19 | 54.2 |
| 5.3 | -3.71 | -4.34 | -4.64 | 5.81 | 4.64 | 4.82 | 1.093 | 2.329 | 125.09 | 55.6 |
| 5.4 | -4.37 | -4.41 | -4.66 | 5.59 | 4.41 | 4.35 | 1.018 | 2.349 | 128.58 | 57.8 |
| 5.5 | -4.76 | -4.47 | -4.45 | 4.90 | 4.11 | 3.88 | 0.924 | 2.327 | 129.70 | 59.6 |
| 5.6 | -4.71 | -4.45 | -4.12 | 4.23 | 3.69 | 3.61 | 0.847 | 2.268 | 128.74 | 60.4 |
| 5.7 | -4.52 | -4.24 | -3.89 | 3.78 | 3.24 | 3.50 | 0.795 | 2.203 | 127.25 | 60.6 |
| 5.8 | -4.37 | -3.86 | -3.79 | 3.41 | 2.90 | 3.35 | 0.754 | 2.139 | 125.72 | 60.6 |
| 5.9 | -4.19 | -3.44 | -3.67 | 3.03 | 2.78 | 3.10 | 0.718 | 2.070 | 123.79 | 60.2 |
| 6.0 | -3.94 | -3.15 | -3.43 | 2.68 | 2.81 | 2.82 | 0.694 | 1.997 | 121.44 | 59.4 |
| 6.1 | -3.62 | -3.02 | -3.05 | 2.38 | 2.83 | 2.66 | 0.681 | 1.923 | 118.87 | 58.2 |
| 6.2 | -3.23 | -2.92 | -2.70 | 2.18 | 2.71 | 2.69 | 0.684 | 1.849 | 116.19 | 56.4 |
| 6.3 | -2.86 | -2.71 | -2.49 | 2.13 | 2.56 | 2.84 | 0.704 | 1.784 | 113.91 | 54.0 |
| 6.4 | -2.59 | -2.43 | -2.43 | 2.19 | 2.50 | 2.97 | 0.734 | 1.740 | 112.85 | 51.6 |
| 6.5 | -2.45 | -2.17 | -2.46 | 2.22 | 2.54 | 3.03 | 0.758 | 1.714 | 112.92 | 50.0 |
| 6.6 | -2.33 | -1.96 | -2.53 | 2.17 | 2.64 | 3.02 | 0.771 | 1.693 | 113.25 | 48.9 |
| 6.7 | -2.15 | -1.81 | -2.59 | 2.11 | 2.79 | 2.91 | 0.780 | 1.670 | 113.43 | 47.9 |
| 6.8 | -1.93 | -1.77 | -2.58 | 2.11 | 2.97 | 2.74 | 0.791 | 1.649 | 113.65 | 46.9 |
| 6.9 | -1.72 | -1.83 | -2.50 | 2.19 | 3.08 | 2.59 | 0.803 | 1.632 | 114.11 | 45.9 |
| 7.0 | -1.59 | -1.91 | -2.40 | 2.36 | 3.11 | 2.49 | 0.817 | 1.623 | 115.12 | 45.1 |
| 7.1 | -1.60 | -1.95 | -2.33 | 2.53 | 3.07 | 2.41 | 0.822 | 1.623 | 116.80 | 44.9 |
| 7.2 | -1.71 | -1.92 | -2.26 | 2.57 | 3.02 | 2.31 | 0.813 | 1.620 | 118.24 | 45.3 |
| 7.3 | -1.75 | -1.87 | -2.15 | 2.49 | 3.06 | 2.18 | 0.804 | 1.603 | 118.61 | 45.2 |
| 7.4 | -1.68 | -1.89 | -1.99 | 2.44 | 3.17 | 2.09 | 0.811 | 1.584 | 118.84 | 44.5 |
| 7.5 | -1.61 | -2.05 | -1.83 | 2.50 | 3.26 | 2.06 | 0.824 | 1.583 | 120.36 | 43.9 |
| 7.6 | -1.64 | -2.29 | -1.66 | 2.59 | 3.23 | 2.08 | 0.824 | 1.596 | 122.91 | 44.0 |
| 7.7 | -1.74 | -2.51 | -1.50 | 2.61 | 3.04 | 2.16 | 0.811 | 1.605 | 125.28 | 44.3 |
| 7.8 | -1.84 | -2.60 | -1.43 | 2.58 | 2.74 | 2.34 | 0.794 | 1.609 | 127.18 | 44.9 |
| 7.9 | -1.93 | -2.53 | -1.51 | 2.51 | 2.47 | 2.52 | 0.777 | 1.611 | 128.99 | 45.8 |
| 8.0 | -2.02 | -2.40 | -1.70 | 2.42 | 2.32 | 2.60 | 0.757 | 1.616 | 131.05 | 46.9 |
| 8.1 | -2.09 | -2.32 | -1.91 | 2.29 | 2.26 | 2.55 | 0.728 | 1.623 | 133.28 | 48.3 |
| 8.2 | -2.11 | -2.28 | -2.08 | 2.12 | 2.20 | 2.37 | 0.688 | 1.622 | 134.82 | 49.8 |
| 8.3 | -2.07 | -2.27 | -2.14 | 1.98 | 2.13 | 2.12 | 0.646 | 1.606 | 135.11 | 51.1 |
| 8.4 | -2.03 | -2.28 | -2.09 | 1.90 | 2.04 | 1.88 | 0.612 | 1.584 | 134.87 | 52.0 |
| 8.5 | -2.06 | -2.28 | -1.96 | 1.82 | 1.90 | 1.71 | 0.579 | 1.561 | 134.50 | 53.0 |
| 8.6 | -2.09 | -2.22 | -1.83 | 1.65 | 1.75 | 1.61 | 0.546 | 1.531 | 133.44 | 53.8 |
| 8.7 | -2.03 | -2.14 | -1.70 | 1.47 | 1.64 | 1.56 | 0.521 | 1.492 | 131.60 | 54.0 |
| 8.8 | -1.91 | -2.05 | -1.60 | 1.33 | 1.54 | 1.56 | 0.507 | 1.454 | 129.67 | 53.7 |
| 8.9 | -1.80 | -1.96 | -1.55 | 1.25 | 1.46 | 1.56 | 0.501 | 1.422 | 128.24 | 53.2 |
| 9.0 | -1.71 | -1.87 | -1.52 | 1.19 | 1.41 | 1.55 | 0.495 | 1.394 | 127.20 | 52.8 |
| 9.1 | -1.63 | -1.79 | -1.49 | 1.14 | 1.38 | 1.53 | 0.492 | 1.371 | 126.43 | 52.3 |
| 9.2 | -1.56 | -1.74 | -1.49 | 1.09 | 1.37 | 1.52 | 0.489 | 1.355 | 126.37 | 52.0 |
| 9.3 | -1.50 | -1.73 | -1.52 | 1.03 | 1.33 | 1.49 | 0.477 | 1.347 | 126.94 | 52.6 |
| 9.4 | -1.43 | -1.73 | -1.55 | 0.97 | 1.25 | 1.39 | 0.452 | 1.332 | 126.92 | 53.7 |
| 9.5 | -1.35 | -1.68 | -1.52 | 0.93 | 1.15 | 1.25 | 0.425 | 1.303 | 125.44 | 54.5 |
| 9.6 | -1.27 | -1.59 | -1.42 | 0.90 | 1.06 | 1.15 | 0.410 | 1.265 | 123.05 | 54.4 |
| 9.7 | -1.20 | -1.50 | -1.32 | 0.87 | 1.00 | 1.11 | 0.405 | 1.227 | 120.68 | 53.5 |
| 9.8 | -1.13 | -1.41 | -1.26 | 0.85 | 0.97 | 1.10 | 0.406 | 1.196 | 118.80 | 52.4 |
| 9.9 | -1.06 | -1.33 | -1.22 | 0.85 | 0.95 | 1.08 | 0.410 | 1.171 | 117.51 | 51.2 |
| 10.0 | -1.02 | -1.26 | -1.18 | 0.86 | 0.95 | 1.05 | 0.414 | 1.152 | 116.73 | 50.3 |
| 10.1 | -1.01 | -1.22 | -1.14 | 0.85 | 0.95 | 1.03 | 0.414 | 1.138 | 116.49 | 49.7 |
| 10.2 | -1.00 | -1.19 | -1.12 | 0.82 | 0.94 | 1.00 | 0.407 | 1.127 | 116.50 | 49.9 |
| 10.5 | -0.82 | -1.08 | -1.00 | 0.68 | 0.81 | 0.86 | 0.372 | 1.052 | 111.91 | 50.2 |
| 11.0 | -0.66 | -0.90 | -0.76 | 0.69 | 0.82 | 0.73 | 0.389 | 0.961 | 107.16 | 45.4 |
| 11.5 | -0.48 | -0.75 | -0.56 | 0.51 | 0.57 | 0.67 | 0.344 | 0.846 | 98.67 | 45.4 |
| 12.0 | -0.27 | -0.47 | -0.35 | 0.57 | 0.56 | 0.68 | 0.412 | 0.731 | 88.92 | 34.9 |
| 12.5 | -0.19 | -0.30 | -0.32 | 0.60 | 0.61 | 0.73 | 0.465 | 0.695 | 87.99 | 29.2 |
| 13.0 | -0.16 | -0.32 | -0.33 | 0.58 | 0.62 | 0.70 | 0.457 | 0.691 | 91.07 | 29.6 |
| 13.5 | -0.08 | -0.24 | -0.27 | 0.51 | 0.54 | 0.56 | 0.434 | 0.618 | 84.59 | 28.7 |
| 14.0 | 0.00 | -0.16 | -0.14 | 0.55 | 0.53 | 0.52 | 0.470 | 0.569 | 80.72 | 24.5 |
| 14.5 | -0.03 | -0.11 | -0.08 | 0.47 | 0.45 | 0.48 | 0.446 | 0.522 | 76.75 | 24.6 |
| 15.0 | 0.03 | -0.05 | -0.08 | 0.39 | 0.43 | 0.46 | 0.445 | 0.480 | 73.03 | 23.2 |
| 15.5 | 0.13 | 0.04 | 0.00 | 0.38 | 0.40 | 0.38 | 0.470 | 0.408 | 64.16 | 19.4 |
| 16.0 | 0.17 | 0.08 | 0.09 | 0.41 | 0.41 | 0.32 | 0.506 | 0.377 | 61.10 | 16.3 |
| 16.5 | 0.14 | 0.09 | 0.13 | 0.36 | 0.35 | 0.36 | 0.498 | 0.361 | 60.32 | 16.2 |
| 17.0 | 0.20 | 0.13 | 0.14 | 0.28 | 0.32 | 0.29 | 0.498 | 0.300 | 51.72 | 14.7 |
| 17.5 | 0.25 | 0.16 | 0.21 | 0.25 | 0.26 | 0.24 | 0.514 | 0.243 | 43.04 | 12.7 |
| 18.0 | 0.29 | 0.24 | 0.28 | 0.22 | 0.24 | 0.24 | 0.559 | 0.208 | 37.95 | 9.7 |
| 18.5 | 0.34 | 0.28 | 0.33 | 0.19 | 0.22 | 0.22 | 0.590 | 0.178 | 33.29 | 7.9 |
| 19.0 | 0.38 | 0.30 | 0.34 | 0.17 | 0.19 | 0.21 | 0.603 | 0.155 | 29.90 | 7.1 |
| 19.5 | 0.44 | 0.37 | 0.40 | 0.16 | 0.15 | 0.19 | 0.646 | 0.129 | 25.59 | 5.2 |
| 20.0 | 0.47 | 0.41 | 0.42 | 0.15 | 0.16 | 0.19 | 0.672 | 0.124 | 25.18 | 4.4 |
| 20.5 | 0.50 | 0.42 | 0.45 | 0.13 | 0.13 | 0.16 | 0.683 | 0.103 | 21.43 | 4.0 |

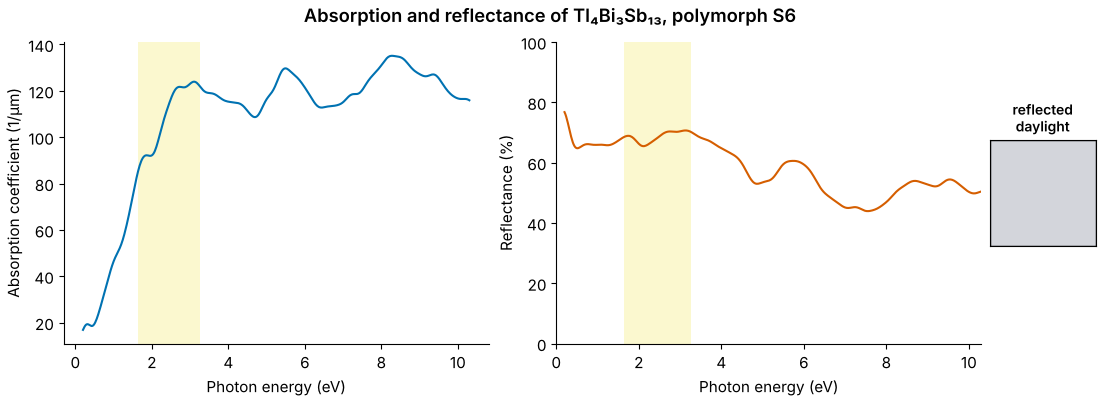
The absorption coefficient of the mean permittivity (left), and the reflectance face on as a mean over polarisations, smoothed by 0.05 eV (middle). Yellow marks the visible range. The square is the colour of reflected daylight.

Reflected daylight has the CIELAB coordinates L* 85, a* 1, b* -3, which is light grey.

#### Energy loss and films

A fast electron loses energy in proportion to −Im(1/ε), which peaks at a plasmon, where ε₁ passes through zero. A peak at which ε₁ stays far from zero comes from transitions between bands, and the main plasmon can lie above the range shown. Local fields, which are left out, move such peaks.

A free-standing film of thickness d passes the share |(1 − r²) e^(iδ) / (1 − r² e^(2iδ))|² of the light, with r = (√ε − 1)/(√ε + 1) and δ = 2π √ε d/λ. The table gives it in %, for the mean permittivity.

| Wavelength (nm) | 5 nm | 20 nm | 50 nm |
| --- | --- | --- | --- |
| 193 | 64.2 | 14.8 | 0.6 |
| 248 | 52.5 | 9.6 | 0.3 |
| 355 | 46.0 | 6.6 | 0.2 |
| 405 | 37.4 | 4.5 | 0.1 |
| 486 | 28.8 | 3.3 | 0.1 |
| 589 | 29.2 | 4.3 | 0.3 |
| 656 | 28.8 | 4.2 | 0.3 |
| 1064 | 32.1 | 6.2 | 1.3 |
| 1550 | 37.2 | 7.9 | 2.2 |
| 2500 | 54.2 | 16.1 | 4.8 |

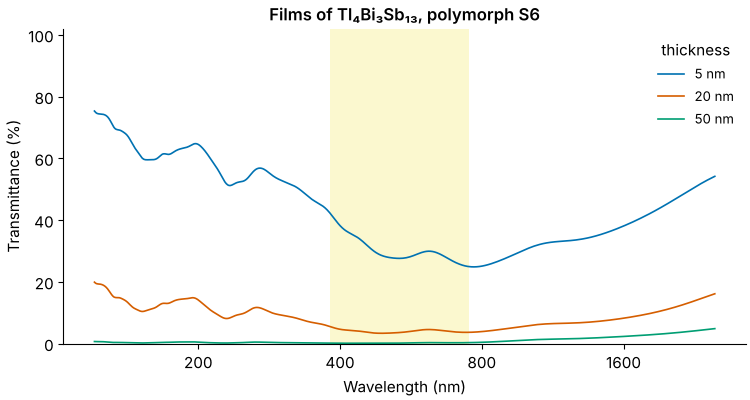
The transmittance of free-standing films of fine grains. Yellow marks the visible range.

#### Error bars

Each value was found again on each mesh alone. Its error bar is their standard deviation. The meshes are close to each other, and all have the same count along a₃, so that covers only part of the sampling's error, and not the smearing, the functional or the assumed damping. Every mesh has the carriers' plasma energies, whose own error is left out.

|  | Value | 2×2×2 | 3×2×2 | 3×3×2 | ± |
| --- | --- | --- | --- | --- | --- |
| Plasma edge along x, where ε₁ first rises through zero (eV) | 0.15 | 0.21 | 0.14 | 0.14 | 0.04 |
| Plasma edge along z, where ε₁ first rises through zero (eV) | 0.36 | 0.47 | 0.22 | 0.23 | 0.14 |
| Reflectance at 193 nm (%) | 51.2 | 51.4 | 51.9 | 50.2 | 0.9 |
| Reflectance at 450 nm (%) | 70.4 | 69.9 | 71.8 | 69.3 | 1.3 |
| Reflectance at 589 nm (%) | 65.3 | 64.3 | 64.9 | 67.4 | 1.6 |
| Reflectance at 1550 nm (%) | 66.2 | 66.3 | 67.8 | 64.5 | 1.7 |

#### Limits

n, k, α, the loss function and the films use the plain mean of ε, which is rough wherever ε₁ has unlike signs along the axes.



Further known sources of error: the limited number of empty bands.

## Fermi surface and conduction of Tl4Bi3Sb13 (S6)

The bands are VASP's, in r²SCAN, with a Hubbard U where the polymorph has one.

The values are those of state S6, which stands for the polymorph.

The cell, in Å, is the one relaxed in r²SCAN+rVV10, with 40 atoms. Tensors are in its Cartesian frame.

```
    8.7403    -0.0025    -0.0135
    0.0387     9.2617     0.0721
    0.0964     0.6937    15.4432
```

The density was found in r²SCAN without spin polarisation or U, in VASP, with plane waves to 500 eV on a 4×4×2 mesh. The levels were then calculated on an 8×8×6 mesh, at 196 distinct points, and BoltzTraP2's Fourier series carried them to a 55×55×33 one. All that took 15748 s on 60 CPUs (AMD EPYC). These are the levels of the 8 bands that come nearest to the Fermi level, in eV from VASP's value of it, at the 120 points where one is nearest.

| k | Band 304 | Band 305 | Band 306 | Band 307 | Band 308 | Band 309 | Band 310 | Band 311 |
| --- | --- | --- | --- | --- | --- | --- | --- | --- |
| (0.125, 0, 0.5) | −0.450 | −0.213 | −0.128 | 0.000 | 0.034 | 0.080 | 0.196 | 0.275 |
| (0, 0.125, 0.333) | −0.388 | −0.301 | −0.200 | 0.001 | 0.094 | 0.198 | 0.336 | 0.376 |
| (0.25, 0.125, 0) | −0.384 | −0.161 | 0.002 | 0.272 | 0.363 | 0.438 | 0.531 | 0.612 |
| (0.25, 0.5, 0) | −0.606 | −0.407 | 0.002 | 0.054 | 0.358 | 0.363 | 0.440 | 0.484 |
| (0, 0.5, 0.333) | −0.600 | −0.451 | −0.339 | −0.002 | 0.204 | 0.657 | 0.748 | 0.862 |
| (0.25, 0.5, 0.333) | −0.636 | −0.427 | −0.176 | −0.002 | 0.289 | 0.401 | 0.476 | 0.568 |
| (−0.125, 0, 0.333) | −0.336 | −0.299 | −0.150 | −0.003 | 0.051 | 0.129 | 0.210 | 0.286 |
| (−0.125, −0.125, 0.333) | −0.313 | −0.207 | −0.003 | 0.021 | 0.077 | 0.159 | 0.270 | 0.365 |
| (0.25, 0, 0.5) | −0.611 | −0.330 | −0.305 | 0.003 | 0.181 | 0.351 | 0.421 | 0.537 |
| (0.375, 0, 0.167) | −0.705 | −0.274 | −0.120 | 0.004 | 0.264 | 0.660 | 0.708 | 0.783 |
| (0.375, 0.125, 0) | −0.365 | −0.302 | −0.029 | 0.005 | 0.275 | 0.454 | 0.474 | 0.721 |
| (0.125, 0.25, 0) | −0.432 | 0.005 | 0.029 | 0.198 | 0.308 | 0.366 | 0.425 | 0.555 |
| (0.5, −0.375, 0.167) | −0.484 | −0.461 | −0.172 | 0.005 | 0.176 | 0.325 | 0.456 | 0.501 |
| (−0.125, 0.125, 0.5) | −0.397 | −0.382 | −0.034 | −0.005 | 0.090 | 0.114 | 0.274 | 0.346 |
| (0.375, −0.25, 0.167) | −0.755 | −0.345 | −0.323 | −0.007 | 0.199 | 0.378 | 0.416 | 0.453 |
| (0.375, 0.5, 0.167) | −0.650 | −0.546 | −0.108 | 0.008 | 0.325 | 0.394 | 0.415 | 0.497 |
| (−0.125, −0.25, 0.333) | −0.344 | −0.175 | 0.008 | 0.024 | 0.232 | 0.307 | 0.357 | 0.446 |
| (0.25, 0, 0.333) | −0.521 | −0.471 | −0.240 | 0.009 | 0.294 | 0.419 | 0.471 | 0.579 |
| (−0.125, 0.25, 0.5) | −0.406 | −0.304 | −0.118 | 0.009 | 0.302 | 0.306 | 0.409 | 0.468 |
| (0, 0, 0) | −0.371 | −0.256 | −0.065 | −0.010 | 0.059 | 0.090 | 0.247 | 0.271 |
| (0.5, −0.25, 0.167) | −0.594 | −0.433 | −0.299 | 0.012 | 0.215 | 0.246 | 0.494 | 0.529 |
| (0.125, 0.25, 0.5) | −0.404 | −0.205 | −0.047 | 0.012 | 0.213 | 0.309 | 0.344 | 0.484 |
| (−0.25, 0.375, 0.5) | −0.589 | −0.570 | −0.253 | −0.012 | 0.411 | 0.552 | 0.610 | 0.647 |
| (0.5, 0.125, 0) | −0.548 | −0.344 | −0.298 | −0.013 | 0.216 | 0.283 | 0.634 | 0.680 |
| (0, 0.25, 0) | −0.185 | −0.014 | 0.130 | 0.173 | 0.289 | 0.535 | 0.564 | 0.713 |
| (0.375, −0.125, 0.167) | −0.748 | −0.399 | −0.271 | 0.014 | 0.246 | 0.459 | 0.502 | 0.660 |
| (−0.125, 0.375, 0) | −0.535 | −0.498 | 0.015 | 0.074 | 0.363 | 0.402 | 0.526 | 0.598 |
| (0.25, 0.375, 0.167) | −0.575 | −0.213 | −0.118 | 0.015 | 0.128 | 0.382 | 0.416 | 0.481 |
| (0.5, 0, 0.167) | −0.582 | −0.511 | −0.340 | −0.044 | −0.016 | 0.750 | 0.784 | 1.029 |
| (0.25, 0.25, 0) | −0.371 | −0.223 | −0.021 | 0.018 | 0.328 | 0.408 | 0.470 | 0.548 |
| (−0.25, 0.5, 0.167) | −0.562 | −0.198 | −0.140 | 0.019 | 0.069 | 0.277 | 0.546 | 0.571 |
| (0, 0.125, 0.5) | −0.417 | −0.135 | −0.053 | −0.019 | 0.042 | 0.141 | 0.276 | 0.384 |
| (−0.375, 0, 0.167) | −0.694 | −0.256 | −0.140 | −0.020 | 0.183 | 0.599 | 0.711 | 0.791 |
| (0.5, 0.125, 0.167) | −0.549 | −0.438 | −0.395 | −0.020 | 0.084 | 0.216 | 0.710 | 0.800 |
| (0, −0.25, 0.333) | −0.202 | −0.105 | −0.020 | 0.115 | 0.209 | 0.256 | 0.625 | 0.671 |
| (0.125, −0.25, 0.333) | −0.389 | −0.302 | −0.248 | 0.021 | 0.282 | 0.317 | 0.393 | 0.454 |
| (0, 0, 0.167) | −0.392 | −0.108 | −0.087 | 0.022 | 0.073 | 0.147 | 0.185 | 0.312 |
| (−0.375, 0.125, 0.5) | −0.641 | −0.558 | −0.448 | −0.022 | 0.411 | 0.510 | 0.539 | 0.573 |
| (0.125, −0.125, 0.333) | −0.444 | −0.339 | −0.255 | 0.023 | 0.105 | 0.188 | 0.326 | 0.357 |
| (−0.25, 0.375, 0.167) | −0.435 | −0.312 | −0.159 | 0.024 | 0.056 | 0.298 | 0.430 | 0.507 |
| (0.125, 0.5, 0.167) | −0.628 | −0.419 | −0.131 | 0.024 | 0.049 | 0.591 | 0.663 | 0.725 |
| (−0.375, 0.5, 0.167) | −0.333 | −0.280 | −0.225 | −0.024 | 0.204 | 0.262 | 0.461 | 0.508 |
| (−0.25, −0.125, 0.167) | −0.624 | −0.071 | −0.024 | 0.193 | 0.210 | 0.417 | 0.478 | 0.574 |
| (0, 0.375, 0.333) | −0.501 | −0.388 | −0.135 | −0.025 | 0.305 | 0.588 | 0.702 | 0.736 |
| (−0.375, 0.25, 0.167) | −0.390 | −0.306 | −0.227 | −0.205 | 0.027 | 0.064 | 0.474 | 0.588 |
| (−0.125, −0.375, 0.167) | −0.496 | −0.294 | 0.027 | 0.178 | 0.193 | 0.372 | 0.446 | 0.760 |
| (0, 0.25, 0.333) | −0.371 | −0.336 | −0.027 | 0.082 | 0.247 | 0.326 | 0.523 | 0.660 |
| (0.125, 0.125, 0.5) | −0.415 | −0.102 | −0.064 | −0.027 | 0.091 | 0.133 | 0.198 | 0.312 |
| (0, 0, 0.5) | −0.271 | −0.246 | −0.177 | −0.124 | 0.029 | 0.090 | 0.149 | 0.190 |
| (0.375, 0.125, 0.333) | −0.678 | −0.669 | −0.328 | −0.030 | 0.281 | 0.326 | 0.602 | 0.758 |
| (0.125, 0, 0) | −0.376 | −0.287 | 0.031 | 0.123 | 0.173 | 0.252 | 0.277 | 0.298 |
| (0, 0.125, 0.167) | −0.299 | −0.177 | −0.086 | −0.032 | 0.246 | 0.274 | 0.345 | 0.380 |
| (−0.125, 0.375, 0.167) | −0.495 | −0.412 | −0.317 | −0.033 | 0.308 | 0.374 | 0.473 | 0.600 |
| (0.375, −0.375, 0.167) | −0.651 | −0.585 | −0.086 | −0.033 | 0.195 | 0.351 | 0.382 | 0.546 |
| (0.125, 0.125, 0.333) | −0.439 | −0.375 | −0.092 | 0.033 | 0.167 | 0.227 | 0.241 | 0.319 |
| (0.25, 0.5, 0.167) | −0.614 | −0.459 | −0.034 | 0.077 | 0.170 | 0.335 | 0.388 | 0.570 |
| (−0.25, 0, 0.333) | −0.449 | −0.329 | −0.274 | −0.034 | 0.298 | 0.347 | 0.466 | 0.530 |
| (0.375, −0.375, 0.333) | −0.641 | −0.555 | −0.514 | −0.034 | 0.434 | 0.514 | 0.552 | 0.607 |
| (0.125, 0, 0.333) | −0.406 | −0.364 | −0.165 | 0.035 | 0.093 | 0.136 | 0.231 | 0.281 |
| (−0.375, −0.125, 0.167) | −0.571 | −0.295 | −0.072 | −0.036 | 0.156 | 0.415 | 0.519 | 0.651 |
| (0, 0.25, 0.167) | −0.348 | −0.164 | −0.037 | 0.129 | 0.228 | 0.454 | 0.584 | 0.715 |
| (0, −0.125, 0.333) | −0.381 | −0.136 | 0.037 | 0.059 | 0.078 | 0.218 | 0.337 | 0.396 |
| (0.25, 0.125, 0.333) | −0.608 | −0.480 | −0.292 | −0.038 | 0.330 | 0.390 | 0.456 | 0.502 |
| (0.125, 0.125, 0) | −0.402 | −0.172 | 0.039 | 0.170 | 0.215 | 0.271 | 0.377 | 0.493 |
| (0.125, 0.375, 0) | −0.474 | −0.424 | 0.039 | 0.205 | 0.278 | 0.423 | 0.541 | 0.769 |
| (−0.25, −0.25, 0.167) | −0.359 | −0.208 | −0.136 | 0.039 | 0.116 | 0.301 | 0.436 | 0.526 |
| (0.25, −0.375, 0.167) | −0.680 | −0.515 | −0.375 | 0.040 | 0.216 | 0.434 | 0.478 | 0.535 |
| (−0.125, −0.125, 0.167) | −0.433 | 0.041 | 0.117 | 0.136 | 0.175 | 0.270 | 0.326 | 0.386 |
| (−0.25, −0.375, 0.167) | −0.511 | −0.250 | −0.185 | 0.042 | 0.126 | 0.239 | 0.383 | 0.680 |
| (−0.125, −0.375, 0.333) | −0.386 | −0.260 | −0.101 | 0.046 | 0.092 | 0.397 | 0.490 | 0.706 |
| (−0.25, 0.125, 0) | −0.520 | −0.366 | 0.047 | 0.166 | 0.233 | 0.351 | 0.513 | 0.559 |
| (−0.125, 0, 0.167) | −0.447 | −0.083 | −0.047 | 0.128 | 0.174 | 0.207 | 0.257 | 0.305 |
| (0.125, 0.375, 0.333) | −0.586 | −0.464 | −0.101 | −0.047 | 0.205 | 0.417 | 0.570 | 0.677 |
| (−0.375, 0.25, 0.5) | −0.775 | −0.691 | −0.621 | 0.048 | 0.354 | 0.534 | 0.582 | 0.684 |
| (0.375, 0.5, 0) | −0.691 | −0.465 | −0.049 | 0.248 | 0.296 | 0.354 | 0.497 | 0.505 |
| (−0.375, −0.25, 0.333) | −0.587 | −0.389 | −0.321 | 0.049 | 0.127 | 0.286 | 0.449 | 0.552 |
| (0, 0.25, 0.5) | −0.469 | −0.105 | 0.049 | 0.110 | 0.136 | 0.226 | 0.541 | 0.609 |
| (−0.125, 0.25, 0.333) | −0.472 | −0.417 | −0.326 | 0.050 | 0.251 | 0.361 | 0.395 | 0.447 |
| (0.25, 0.25, 0.5) | −0.549 | −0.466 | −0.388 | −0.050 | 0.302 | 0.427 | 0.490 | 0.540 |
| (−0.125, 0.125, 0) | −0.422 | −0.328 | 0.052 | 0.139 | 0.179 | 0.241 | 0.307 | 0.367 |
| (−0.375, −0.25, 0.167) | −0.455 | −0.406 | −0.328 | 0.052 | 0.117 | 0.214 | 0.394 | 0.521 |
| (0, −0.125, 0.167) | −0.346 | 0.052 | 0.081 | 0.204 | 0.249 | 0.305 | 0.382 | 0.398 |
| (0.25, −0.125, 0.167) | −0.787 | −0.524 | −0.052 | 0.218 | 0.289 | 0.407 | 0.486 | 0.505 |
| (−0.25, 0.5, 0.333) | −0.514 | −0.285 | −0.212 | 0.052 | 0.198 | 0.316 | 0.558 | 0.591 |
| (−0.375, −0.125, 0.333) | −0.462 | −0.264 | −0.232 | −0.052 | 0.099 | 0.495 | 0.552 | 0.657 |
| (−0.125, 0.125, 0.333) | −0.415 | −0.396 | −0.318 | 0.054 | 0.126 | 0.210 | 0.255 | 0.346 |
| (0, 0.125, 0) | −0.317 | −0.194 | 0.055 | 0.153 | 0.240 | 0.289 | 0.352 | 0.424 |
| (−0.125, 0.5, 0.167) | −0.459 | −0.303 | −0.284 | −0.055 | 0.227 | 0.402 | 0.693 | 0.720 |
| (−0.375, 0.375, 0) | −0.488 | −0.438 | −0.190 | 0.056 | 0.245 | 0.390 | 0.451 | 0.514 |
| (−0.375, 0.375, 0.167) | −0.429 | −0.265 | −0.204 | −0.056 | 0.070 | 0.172 | 0.495 | 0.613 |
| (0.125, 0.5, 0.333) | −0.475 | −0.431 | −0.368 | 0.056 | 0.104 | 0.634 | 0.681 | 0.700 |
| (−0.25, 0.125, 0.5) | −0.560 | −0.503 | −0.380 | −0.056 | 0.256 | 0.398 | 0.461 | 0.486 |
| (0.375, 0.375, 0.167) | −0.747 | −0.409 | −0.092 | −0.057 | 0.241 | 0.349 | 0.376 | 0.589 |
| (0.125, −0.25, 0.167) | −0.450 | −0.229 | −0.057 | 0.202 | 0.259 | 0.396 | 0.494 | 0.535 |
| (0.125, 0.375, 0.167) | −0.481 | −0.328 | −0.189 | −0.059 | 0.162 | 0.420 | 0.643 | 0.728 |
| (0, −0.25, 0.167) | −0.146 | 0.059 | 0.145 | 0.202 | 0.264 | 0.495 | 0.648 | 0.685 |
| (0.125, −0.125, 0.167) | −0.474 | −0.286 | 0.060 | 0.127 | 0.202 | 0.306 | 0.323 | 0.383 |
| (0.375, 0.25, 0.167) | −0.611 | −0.308 | −0.253 | −0.104 | 0.061 | 0.393 | 0.410 | 0.539 |
| (−0.375, −0.375, 0.167) | −0.387 | −0.302 | −0.249 | −0.061 | 0.199 | 0.262 | 0.534 | 0.574 |
| (0.5, 0, 0.333) | −0.704 | −0.477 | −0.232 | 0.063 | 0.078 | 0.682 | 0.703 | 0.885 |
| (−0.375, 0.125, 0) | −0.431 | −0.369 | −0.168 | −0.066 | 0.228 | 0.303 | 0.522 | 0.707 |
| (0.375, 0.375, 0) | −0.657 | −0.602 | −0.067 | 0.277 | 0.298 | 0.404 | 0.432 | 0.561 |
| (−0.125, 0.375, 0.333) | −0.517 | −0.411 | −0.238 | −0.067 | 0.303 | 0.442 | 0.572 | 0.641 |
| (−0.125, −0.25, 0.167) | −0.419 | 0.068 | 0.159 | 0.191 | 0.260 | 0.309 | 0.378 | 0.540 |
| (0, 0, 0.333) | −0.314 | −0.266 | −0.154 | −0.078 | 0.068 | 0.075 | 0.131 | 0.190 |
| (0.375, 0, 0.5) | −0.639 | −0.370 | −0.277 | 0.068 | 0.278 | 0.502 | 0.519 | 0.670 |
| (−0.25, 0, 0.167) | −0.751 | −0.163 | −0.070 | 0.279 | 0.371 | 0.409 | 0.482 | 0.600 |
| (0.375, 0, 0) | −0.396 | −0.126 | −0.095 | 0.072 | 0.336 | 0.523 | 0.683 | 0.750 |
| (0.125, −0.375, 0.333) | −0.455 | −0.375 | −0.142 | −0.074 | 0.187 | 0.418 | 0.492 | 0.741 |
| (0.25, 0.125, 0.5) | −0.547 | −0.365 | −0.344 | −0.074 | 0.308 | 0.331 | 0.374 | 0.543 |
| (0.5, 0.125, 0.333) | −0.715 | −0.672 | −0.504 | 0.076 | 0.222 | 0.409 | 0.608 | 0.821 |
| (−0.125, 0.375, 0.5) | −0.548 | −0.315 | −0.095 | −0.076 | 0.391 | 0.492 | 0.533 | 0.572 |
| (0.125, 0.25, 0.333) | −0.471 | −0.420 | −0.138 | 0.077 | 0.227 | 0.273 | 0.397 | 0.486 |
| (−0.125, 0.5, 0.333) | −0.466 | −0.335 | −0.302 | −0.077 | 0.236 | 0.563 | 0.659 | 0.692 |
| (−0.125, 0.25, 0) | −0.486 | −0.170 | −0.078 | 0.183 | 0.240 | 0.362 | 0.415 | 0.571 |
| (0.125, −0.375, 0.167) | −0.452 | −0.404 | −0.110 | 0.082 | 0.282 | 0.429 | 0.514 | 0.594 |
| (0.375, 0.25, 0.333) | −0.689 | −0.618 | −0.545 | 0.082 | 0.152 | 0.295 | 0.440 | 0.697 |
| (0.5, −0.25, 0.333) | −0.569 | −0.423 | −0.346 | −0.082 | 0.281 | 0.362 | 0.564 | 0.593 |
| (0.25, 0.375, 0.333) | −0.618 | −0.392 | −0.296 | 0.084 | 0.125 | 0.392 | 0.419 | 0.530 |
| (0.125, 0.375, 0.5) | −0.548 | −0.358 | −0.084 | 0.106 | 0.293 | 0.409 | 0.465 | 0.585 |

For the density VASP printed:

```
       N       E                     dE             d eps       ncg     rms          rms(c)
DAV:   1    -0.144592914271E+04   -0.14459E+04   -0.17776E+01 23025   0.145E+02    0.381E+00
DAV:   2    -0.144311785824E+04    0.28113E+01   -0.21975E+01 27330   0.332E+01    0.188E+00
DAV:   3    -0.144301167591E+04    0.10618E+00   -0.22058E+00 27615   0.159E+01    0.109E+00
DAV:   4    -0.144308996602E+04   -0.78290E-01   -0.68409E-01 27615   0.132E+01    0.769E-01
DAV:   5    -0.144311885253E+04   -0.28887E-01   -0.16950E-01 25980   0.510E+00    0.536E-01
DAV:   6    -0.144312593545E+04   -0.70829E-02   -0.29816E-02 27975   0.175E+00    0.368E-01
DAV:   7    -0.144312911103E+04   -0.31756E-02   -0.99880E-03 26295   0.104E+00    0.698E-02
DAV:   8    -0.144312924932E+04   -0.13828E-03   -0.29125E-03 20820   0.655E-01    0.560E-02
DAV:   9    -0.144312931718E+04   -0.67863E-04   -0.87593E-04 15735   0.305E-01    0.585E-02
DAV:  10    -0.144312928778E+04    0.29398E-04   -0.10748E-04 10305   0.289E-01    0.220E-02
DAV:  11    -0.144312927811E+04    0.96723E-05   -0.10141E-04 10200   0.186E-01    0.131E-02
DAV:  12    -0.144312929247E+04   -0.14363E-04   -0.99836E-05  9855   0.156E-01    0.107E-02
DAV:  13    -0.144312929943E+04   -0.69561E-05   -0.69573E-05  9855   0.153E-01
   1 F= -.14431293E+04 E0= -.14431091E+04  d E =-.404612E-01
```

### The Fermi surface

Counting the electrons on the fine mesh at 300 K puts the Fermi level −57 meV from VASP's. The sheets are:

| Band | Share of the zone filled | States per eV and cell | Speed (10⁶ m/s) | Width (eV) |
| --- | --- | --- | --- | --- |
| 305 | 0.967 | 0.773 | 0.54 | 0.91 |
| 306 | 0.813 | 3.15 | 0.47 | 0.97 |
| 307 | 0.219 | 4.80 | 0.49 | 0.78 |

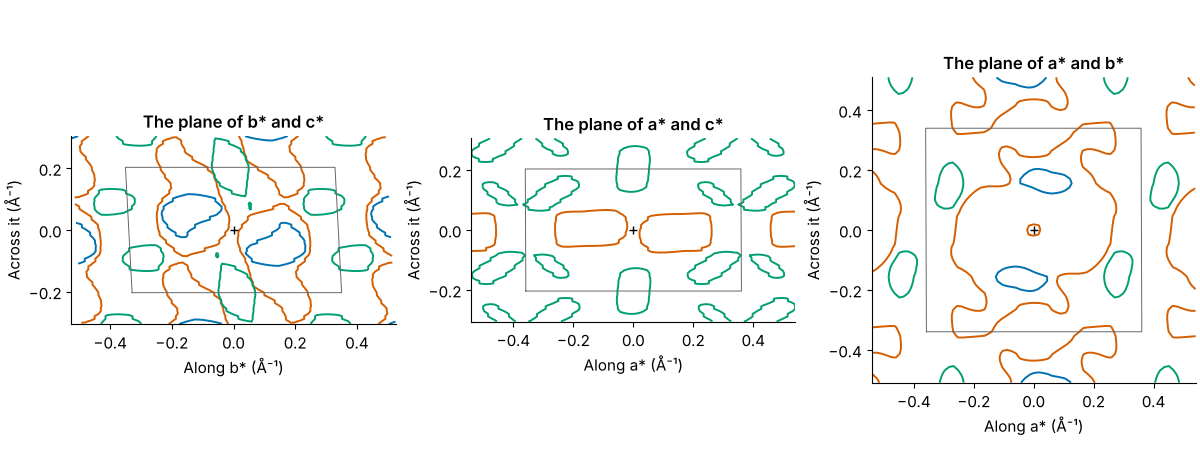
The Fermi surface of Tl4Bi3Sb13 (S6), cut by three planes through Γ, which the cross marks. The grey outline is one cell of the reciprocal lattice, whose a*, b* and c* lie along the Cartesian directions (1.00, 0.00, −0.01), (0.00, 1.00, −0.04) and (0.00, −0.01, 1.00). Colours tell the bands apart.

### Conduction

With one time τ between collisions, σ/τ = e² ∑ vv (−∂f/∂E) over a unit volume. At 300 K, in 10¹⁹ S/(m s), it is:

```
    6.722    -0.358     0.143
   -0.358     5.890     0.864
    0.143     0.864    13.978
```

Each principal value gives a plasma energy ħ√(σ/τε₀). With one free path λ instead, σ/λ is the same sum with each term over its speed. In 10¹⁴ S/m² it is:

```
    1.335    -0.065     0.012
   -0.065     1.221     0.195
    0.012     0.195     2.487
```

3 bands cross the Fermi level, with 0.22 states per eV and atom and a root mean square speed of 0.48×10⁶ m/s. The unscreened plasma energies along the principal axes are 1.7, 1.8 and 2.6 eV. The product of the resistivity and the free path is 59×10⁻¹⁶ Ω m², the inverse of the mean σ/λ, which is for grains side by side.

| T (K) | Fermi level (meV) | States per eV and atom | σ/τ (S/(m s)) | σ/τ on the coarser mesh | S (μV/K) | S on the coarser mesh |
| --- | --- | --- | --- | --- | --- | --- |
| 300 | −57 | 0.221 | 8.86×10¹⁹ | 4.40×10¹⁹ | −5.0 | +6.5 |
| 600 | −60 | 0.226 | 8.84×10¹⁹ | 4.36×10¹⁹ | −4.3 | +15.0 |
| 900 | −64 | 0.235 | 8.93×10¹⁹ | 4.34×10¹⁹ | −2.6 | +18.0 |

### Limits

With the bands that adjoin them, those at the Fermi level span at least 2.9 eV. A large cell folds its bands, so one band's width doesn't show that the electrons are localised. Two bands touch within 0.1 eV of the Fermi level. The Fourier series rounds that crossing, which tends to make the density of states too high and the speeds too low. Spin–orbit coupling, which is strong on Tl and Bi, may split bands and reshape the sheets. A mesh twice as coarse, on the same density, changes the mean σ/τ by 50%, and a Fourier series smooths the places where bands cross. Spin–orbit coupling is left out. The time between collisions wasn't calculated, since that needs the coupling to phonons, so no resistivity is predicted. One time for all carriers often gives a metal's Seebeck coefficient the wrong sign.

## Molecular dynamics of Tl4Bi3Sb13, polymorph S6

Classical molecular dynamics in a learned interatomic potential, by velocity Verlet with stochastic rescaling of the velocities and of the cell, which sample the constant-temperature, constant-pressure ensemble. It asks whether the structure survives heat, where it melts, and how its atoms move. The nuclei are classical, which overstates the heat capacity and the expansion of light or stiffly bound atoms near room temperature, and understates their motion. The potential has no explicit electrons. The runs last tens of picoseconds in small boxes, so surviving them shows that nothing happens quickly, and says nothing of slow decomposition.

Polymorph S6 has several orderings. Only S6 was run, and it stands for orderings that have 100% of the weight at 300 K. No run is long enough for the orderings to come to equilibrium, so each keeps the one that it began with unless atoms are seen to move.

### The box

Relaxed again in the learned potential, the cell has 40 atoms, with a = 8.686, b = 9.069 and c = 15.212 Å, α = 87.9°, β = 89.5° and γ = 89.7°. Its volume is 29.938 Å³ per atom, 4.2% less than in r²SCAN+rVV10. This is the smallest cell with its shortest edges, and all directions below refer to it.

| Atom | Element | x | y | z |
| --- | --- | --- | --- | --- |
| 1 | Sb | 0.9067 | 0.7515 | 0.4122 |
| 2 | Sb | 0.9016 | 0.7256 | 0.6037 |
| 3 | Sb | 0.9006 | 0.2672 | 0.8135 |
| 4 | Sb | 0.1550 | 0.4787 | 0.3995 |
| 5 | Sb | 0.1529 | 0.5099 | 0.6096 |
| 6 | Sb | 0.6496 | 0.4833 | 0.8080 |
| 7 | Sb | 0.6526 | 0.5100 | 0.6113 |
| 8 | Sb | 0.1497 | 0.4826 | 0.8064 |
| 9 | Sb | 0.9107 | 0.2614 | 0.4130 |
| 10 | Sb | 0.9024 | 0.2272 | 0.6043 |
| 11 | Sb | 0.4017 | 0.7316 | 0.0032 |
| 12 | Sb | 0.3989 | 0.2423 | 0.0066 |
| 13 | Sb | 0.6494 | 0.5158 | 0.0195 |
| 14 | Sb | 0.9000 | 0.7655 | 0.8136 |
| 15 | Sb | 0.3999 | 0.2582 | 0.4137 |
| 16 | Sb | 0.4010 | 0.2269 | 0.6052 |
| 17 | Sb | 0.4013 | 0.7656 | 0.8118 |
| 18 | Sb | 0.6529 | 0.0114 | 0.6102 |
| 19 | Sb | 0.1496 | 0.9813 | 0.8070 |
| 20 | Sb | 0.1527 | 0.0101 | 0.6114 |
| 21 | Sb | 0.6496 | 0.9824 | 0.8059 |
| 22 | Sb | 0.4040 | 0.7539 | 0.4109 |
| 23 | Sb | 0.4018 | 0.7259 | 0.6024 |
| 24 | Sb | 0.8954 | 0.2387 | 0.0048 |
| 25 | Sb | 0.8915 | 0.7344 | 0.0053 |
| 26 | Sb | 0.4008 | 0.2671 | 0.8150 |
| 27 | Tl | 0.3577 | 0.4433 | 0.2088 |
| 28 | Tl | 0.7162 | 0.3024 | 0.2013 |
| 29 | Tl | 0.9559 | 0.5625 | 0.2185 |
| 30 | Tl | 0.0933 | 0.2070 | 0.2106 |
| 31 | Tl | 0.8625 | 0.9408 | 0.2049 |
| 32 | Tl | 0.2203 | 0.7980 | 0.2038 |
| 33 | Tl | 0.4504 | 0.0654 | 0.2144 |
| 34 | Tl | 0.5975 | 0.7048 | 0.2070 |
| 35 | Bi | 0.6521 | 0.4821 | 0.3939 |
| 36 | Bi | 0.1467 | 0.5094 | 0.0234 |
| 37 | Bi | 0.6552 | 0.9789 | 0.3947 |
| 38 | Bi | 0.1523 | 0.9805 | 0.3932 |
| 39 | Bi | 0.6469 | 0.0108 | 0.0233 |
| 40 | Bi | 0.1504 | 0.0159 | 0.0227 |

It was repeated 2×2×2 times, which gives 320 atoms and a box 17.4 Å wide at its narrowest. The time step was 3 fs, set by the lightest atom.

### Heating until it flows

Three independent runs began at 100 K and were heated at 20 K/ps at zero pressure, with the cell free to change size and shape. The first run's table has every element. Each row is a mean over 2 ps. An element's order is the projection of its 20 strongest Bragg amplitudes on those of the crystal at rest, Re Σ F(hkl) F₀(hkl)* / Σ |F₀(hkl)|². Vibration lowers it gently, and melting takes it to 0. Its move is the mean squared shift, in Å², of its atoms' mean positions since two rows before. The order counts as lost from where its mean over the atoms stays under 0.25, which sliding layers or turning groups can bring about too. The box flows from where every element's move stays over 1.5 Å².

| T (K) | Enthalpy (meV/atom) | V (Å³/atom) | Sb order | Tl order | Bi order | Mean order | Sb move | Tl move | Bi move |
| --- | --- | --- | --- | --- | --- | --- | --- | --- | --- |
| 120 | 0.0 | 30.047 | 0.97 | 0.96 | 0.99 | 0.97 | 0.00 | 0.00 | 0.00 |
| 160 | 10.3 | 30.118 | 0.96 | 0.94 | 0.98 | 0.96 | 0.00 | 0.04 | 0.00 |
| 199 | 20.9 | 30.248 | 0.95 | 0.91 | 0.97 | 0.95 | 0.00 | 0.01 | 0.00 |
| 239 | 29.3 | 30.277 | 0.94 | 0.90 | 0.97 | 0.94 | 0.00 | 0.04 | 0.00 |
| 279 | 43.2 | 30.342 | 0.93 | 0.86 | 0.97 | 0.92 | 0.00 | 0.08 | 0.00 |
| 319 | 55.5 | 30.325 | 0.92 | 0.87 | 0.96 | 0.92 | 0.00 | 0.02 | 0.00 |
| 358 | 62.2 | 30.443 | 0.91 | 0.88 | 0.95 | 0.91 | 0.00 | 0.04 | 0.00 |
| 398 | 74.1 | 30.464 | 0.90 | 0.87 | 0.95 | 0.90 | 0.01 | 0.02 | 0.01 |
| 438 | 86.6 | 30.456 | 0.90 | 0.86 | 0.95 | 0.90 | 0.00 | 0.04 | 0.01 |
| 478 | 96.3 | 30.660 | 0.88 | 0.81 | 0.94 | 0.88 | 0.00 | 0.05 | 0.01 |
| 518 | 108.5 | 30.731 | 0.87 | 0.81 | 0.93 | 0.87 | 0.00 | 0.05 | 0.01 |
| 557 | 119.2 | 30.922 | 0.87 | 0.59 | 0.93 | 0.82 | 0.01 | 0.75 | 0.01 |
| 597 | 130.6 | 30.876 | 0.85 | 0.54 | 0.91 | 0.79 | 0.01 | 1.13 | 0.01 |
| 637 | 148.2 | 31.044 | 0.83 | 0.58 | 0.90 | 0.79 | 0.01 | 0.23 | 0.02 |
| 677 | 155.5 | 31.024 | 0.82 | 0.58 | 0.91 | 0.79 | 0.01 | 1.12 | 0.01 |
| 716 | 167.1 | 31.149 | 0.80 | 0.46 | 0.90 | 0.75 | 0.01 | 1.07 | 0.02 |
| 756 | 187.0 | 31.268 | 0.77 | 0.36 | 0.89 | 0.71 | 0.02 | 0.52 | 0.03 |
| 796 | 187.3 | 31.152 | 0.78 | 0.39 | 0.89 | 0.72 | 0.01 | 0.13 | 0.02 |
| 836 | 204.6 | 31.192 | 0.76 | 0.38 | 0.85 | 0.70 | 0.03 | 0.26 | 0.05 |
| 876 | 226.5 | 31.419 | 0.69 | 0.32 | 0.82 | 0.63 | 0.04 | 0.31 | 0.05 |
| 915 | 257.5 | 31.510 | 0.65 | 0.35 | 0.75 | 0.60 | 0.09 | 1.05 | 0.13 |
| 955 | 257.4 | 31.655 | 0.67 | 0.47 | 0.77 | 0.64 | 0.07 | 1.10 | 0.11 |
| 995 | 285.0 | 31.526 | 0.53 | 0.41 | 0.62 | 0.52 | 0.35 | 1.62 | 0.83 |
| 1035 | 332.5 | 32.084 | 0.24 | 0.25 | 0.43 | 0.27 | 1.65 | 2.39 | 2.11 |
| 1074 | 378.0 | 32.583 | 0.01 | 0.14 | 0.06 | 0.04 | 6.55 | 6.12 | 6.50 |
| 1114 | 408.3 | 33.402 | 0.00 | 0.06 | 0.00 | 0.01 | 10.72 | 11.99 | 13.21 |
| 1154 | 410.1 | 33.553 | 0.00 | 0.06 | -0.03 | 0.01 | 13.29 | 14.19 | 15.34 |
| 1194 | 419.6 | 33.497 | 0.01 | 0.00 | -0.02 | 0.00 | 14.79 | 13.06 | 14.37 |
| 1234 | 427.3 | 33.746 | 0.00 | 0.01 | 0.01 | 0.00 | 15.10 | 10.68 | 16.74 |

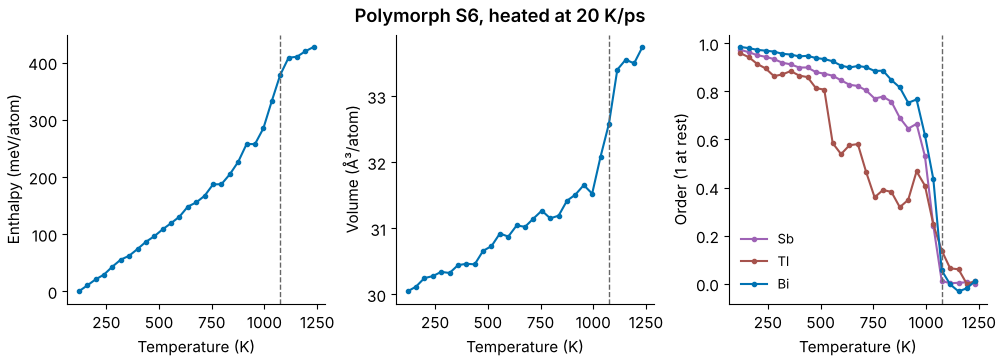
The enthalpy (from the first point), volume and each element's order as polymorph S6 is heated at 20 K/ps in the learned potential. The dashed line, at 1074 K, is where the order's mean over the atoms falls under 0.25 for good.

Heated at 20 K/ps, the crystal lost its order at about 1074 K, and all its atoms flowed from about 1035 K. A perfect crystal with no surface superheats at this rate, so it would melt below where it flowed.

Another run, with the order's mean over the atoms, and the least move among the elements:

| T (K) | Enthalpy (meV/atom) | V (Å³/atom) | Mean order | Move |
| --- | --- | --- | --- | --- |
| 120 | 0.0 | 30.116 | 0.97 | 0.00 |
| 160 | 11.4 | 30.195 | 0.97 | 0.00 |
| 199 | 21.0 | 30.232 | 0.95 | 0.00 |
| 239 | 32.5 | 30.332 | 0.95 | 0.00 |
| 279 | 42.9 | 30.416 | 0.94 | 0.00 |
| 319 | 53.1 | 30.376 | 0.93 | 0.00 |
| 358 | 66.3 | 30.427 | 0.91 | 0.00 |
| 398 | 76.6 | 30.509 | 0.90 | 0.00 |
| 438 | 83.9 | 30.573 | 0.86 | 0.01 |
| 478 | 96.1 | 30.453 | 0.86 | 0.00 |
| 518 | 109.1 | 30.642 | 0.86 | 0.01 |
| 557 | 123.8 | 30.625 | 0.86 | 0.01 |
| 597 | 132.6 | 30.695 | 0.82 | 0.01 |
| 637 | 144.9 | 30.766 | 0.77 | 0.01 |
| 677 | 158.6 | 30.814 | 0.77 | 0.01 |
| 716 | 175.4 | 31.010 | 0.76 | 0.01 |
| 756 | 187.1 | 31.044 | 0.72 | 0.04 |
| 796 | 201.2 | 31.196 | 0.71 | 0.03 |
| 836 | 211.6 | 31.293 | 0.68 | 0.03 |
| 876 | 223.2 | 31.463 | 0.66 | 0.05 |
| 915 | 242.5 | 31.577 | 0.64 | 0.04 |
| 955 | 263.8 | 31.799 | 0.59 | 0.08 |
| 995 | 304.9 | 31.718 | 0.41 | 0.37 |
| 1035 | 363.1 | 32.557 | 0.10 | 3.76 |
| 1074 | 385.3 | 32.865 | 0.02 | 9.18 |
| 1114 | 400.2 | 33.103 | 0.01 | 10.11 |
| 1154 | 406.7 | 33.194 | 0.00 | 12.30 |
| 1194 | 426.6 | 33.585 | 0.00 | 12.31 |

Another run, with the order's mean over the atoms, and the least move among the elements:

| T (K) | Enthalpy (meV/atom) | V (Å³/atom) | Mean order | Move |
| --- | --- | --- | --- | --- |
| 120 | 0.0 | 30.090 | 0.97 | 0.00 |
| 160 | 10.4 | 30.164 | 0.96 | 0.01 |
| 199 | 20.9 | 30.173 | 0.95 | 0.00 |
| 239 | 31.9 | 30.227 | 0.94 | 0.01 |
| 279 | 43.8 | 30.282 | 0.93 | 0.01 |
| 319 | 54.1 | 30.298 | 0.92 | 0.00 |
| 358 | 63.3 | 30.331 | 0.91 | 0.01 |
| 398 | 74.7 | 30.546 | 0.91 | 0.01 |
| 438 | 87.1 | 30.619 | 0.88 | 0.00 |
| 478 | 100.3 | 30.604 | 0.84 | 0.01 |
| 518 | 111.9 | 30.631 | 0.83 | 0.01 |
| 557 | 126.5 | 31.066 | 0.80 | 0.01 |
| 597 | 139.4 | 30.867 | 0.77 | 0.01 |
| 637 | 148.1 | 31.015 | 0.78 | 0.02 |
| 677 | 161.4 | 31.026 | 0.80 | 0.01 |
| 716 | 168.2 | 31.070 | 0.82 | 0.01 |
| 756 | 178.5 | 31.061 | 0.79 | 0.02 |
| 796 | 200.8 | 31.345 | 0.77 | 0.03 |
| 836 | 215.9 | 31.230 | 0.71 | 0.03 |
| 876 | 229.3 | 31.164 | 0.69 | 0.18 |
| 915 | 241.7 | 31.336 | 0.65 | 0.19 |
| 955 | 257.3 | 31.563 | 0.63 | 0.08 |
| 995 | 262.8 | 31.585 | 0.60 | 0.11 |
| 1035 | 294.3 | 31.702 | 0.51 | 0.19 |
| 1074 | 352.8 | 32.094 | 0.23 | 1.93 |
| 1114 | 390.3 | 32.813 | 0.03 | 7.25 |
| 1154 | 404.5 | 32.921 | 0.01 | 13.09 |
| 1194 | 425.2 | 33.620 | 0.02 | 12.77 |
| 1234 | 435.6 | 33.824 | 0.01 | 10.99 |
| 1273 | 438.0 | 33.499 | 0.01 | 13.84 |

Read in the same way, the runs give:

| Run | Order lost (K) | Flows (K) |
| --- | --- | --- |
| 1 | 1074 | 1035 |
| 2 | 1035 | 1035 |
| 3 | 1074 | 1074 |

Over 3 independent heating runs the order was lost at 1061 ± 20 K. That error is the runs' scatter, and leaves out the potential's own. It is the standard error of the mean, or half the step between rows if that is larger.

### The crystal beside its own melt

A second copy of the box was melted, and cooled to 760 K. That melt and the crystal were each followed there for 8 ps at zero pressure. The enthalpy is from the crystal at rest. Errors are from five blocks, and are doubled, since blocks so short are correlated.

|  | Enthalpy (meV/atom) | V (Å³/atom) |
| --- | --- | --- |
| Crystal | 222.7 ± 6.7 | 31.243 ± 0.182 |
| Melt | 329.2 ± 3.6 | 32.199 ± 0.036 |

So the heat of melting at that temperature is 329.2 − 222.7 = 107 ± 8 meV per atom, and the volume changes by 32.199/31.243 − 1 = 3%. A melt that is thick at that temperature may not have had time to settle, which those errors leave out.

A surface takes away the barrier to melting, so such a melt was stacked on a slab of the crystal 61.6 Å thick, cut across the c axis where that leaves the least dipole. That gave 960 atoms, 94.7 Å long, with two interfaces of 325 Å². Copies settled for 4 ps at each temperature and then ran for 40 ps at zero pressure. Melting takes up heat and freezing gives it out, so the enthalpy shows which side grows. The table has it in meV per atom, from the mean of each run's first three values.

| Time (ps) | 600 K | 680 K | 750 K | 830 K | 900 K | 980 K |
| --- | --- | --- | --- | --- | --- | --- |
| 1 | 2.4 | -0.8 | -5.3 | -3.6 | -5.6 | -6.1 |
| 3 | -2.3 | 0.9 | 0.3 | 0.0 | 0.7 | 1.2 |
| 5 | -0.1 | -0.1 | 5.0 | 3.6 | 5.0 | 4.9 |
| 7 | -3.0 | -0.7 | 12.3 | 6.6 | 6.2 | 11.1 |
| 9 | -2.0 | 1.8 | 4.3 | 8.6 | 7.2 | 10.0 |
| 11 | -1.4 | -2.2 | 9.8 | 9.7 | 14.2 | 13.8 |
| 13 | -2.1 | -2.6 | 8.4 | 4.9 | 20.2 | 11.9 |
| 15 | 0.7 | 2.9 | 5.7 | 4.7 | 27.1 | 2.4 |
| 17 | -0.3 | 0.4 | 10.5 | 4.6 | 22.9 | 3.6 |
| 19 | -4.4 | 4.2 | 5.9 | 10.2 | 26.6 | 3.0 |
| 21 | -2.5 | 4.1 | 9.4 | 7.7 | 26.0 | 2.9 |
| 23 | -8.1 | 7.7 | 9.1 | 5.5 | 37.6 | 5.9 |
| 25 | -7.4 | 8.5 | 6.5 | 10.4 | 29.6 | 0.3 |
| 27 | -3.1 | 5.1 | 5.3 | 20.8 | 33.6 | -0.3 |
| 29 | -8.6 | 6.3 | 7.9 | 15.1 | 37.6 | 4.0 |
| 31 | -8.7 | 3.5 | 10.0 | 9.4 | 41.9 | 0.7 |
| 33 | -8.7 | 3.1 | 9.8 | 17.1 | 45.9 | 4.2 |
| 35 | -9.9 | 5.8 | 7.5 | 16.3 | 41.8 | 9.8 |
| 37 | -9.2 | 8.0 | 11.0 | 14.8 | 40.5 | 9.8 |
| 39 | -9.7 | 9.0 | 23.5 | 19.8 | 42.2 | 10.3 |

The mean of the last three values, over the heat of melting of 107 meV per atom, is the run's rise, which is about the share of the box that melted between those times. It misses what melted sooner, so it can be small in a hot run whose slab has gone. Its error is from the scatter between successive values, taken 1.6 times since they are correlated. The table also gives the share of each element's atoms in the slab that ended within 1.5 Å of where they began, and the share of the melt's atoms within 0.7 Å of the crystal's lattice, carried on beyond its faces, at the start and at the end. A run melts if its rise is over 6% and over twice its error. If instead no element kept 30% of its places, its slab counts as gone, by melting while it settled, provided that a colder run melted. Otherwise it has only left its places, as sliding would do too. It grows if half the melt ends on the lattice, or if the enthalpy fell by 6% and the share on the lattice rose by 10 points, since a cold melt also gives out heat by relaxing.

| T (K) | Rise (%) | Sb kept (%) | Tl kept (%) | Bi kept (%) | Melt on the lattice (%) | Verdict |
| --- | --- | --- | --- | --- | --- | --- |
| 600 | -9 ± 2 | 100 | 83 | 100 | 5 to 18 | grows |
| 680 | 7 ± 2 | 86 | 29 | 88 | 2 to 3 | melts |
| 750 | 13 ± 4 | 72 | 47 | 66 | 2 to 3 | melts |
| 830 | 16 ± 4 | 63 | 19 | 51 | 2 to 2 | melts |
| 900 | 39 ± 4 | 1 | 1 | 0 | 2 to 2 | melts |
| 980 | 9 ± 4 | 0 | 1 | 0 | 2 to 4 | melts |

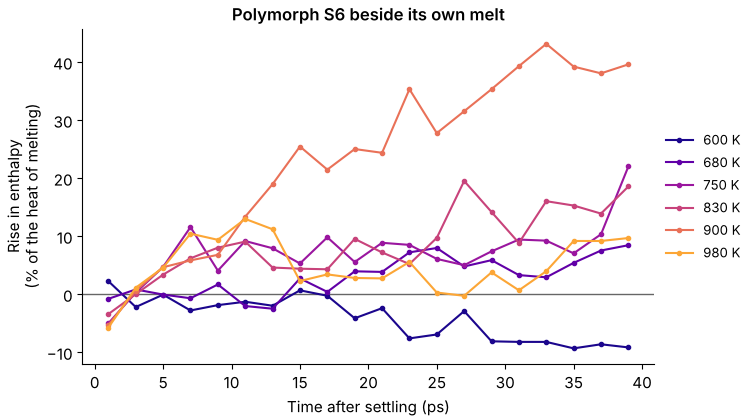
The enthalpy of a box of polymorph S6 and its melt against time, at 6 temperatures, from each run's start and as a share of the heat of melting. A rising line is melting, and a falling one is growth or a relaxing melt. A level line is a slab that neither melts nor grows, or one that has already gone.

Beside its own melt it grew at 600 K and melted from 680 K, so the potential's melting point lies between the two. A complex crystal grows far more slowly than it melts, and a slab this thin can melt a little below the bulk. This is melting to a liquid of the same composition, and a real sample may first split into other compounds, which takes longer than any of these runs.

### Runs at fixed temperatures

Independent runs began from the crystal at rest. Each settled for 10 ps and was measured for 20 ps at zero pressure, and then ran for 20 ps in its mean cell with a weak thermostat, so that the vibrations are undisturbed. The temperatures were chosen from the runs above. The enthalpy is measured from the crystal at rest, and errors are from five blocks.

| T set (K) | T found (K) | Enthalpy (meV/atom) | V (Å³/atom) | a (Å) | b (Å) | c (Å) | α (°) | β (°) | γ (°) |
| --- | --- | --- | --- | --- | --- | --- | --- | --- | --- |
| 300 | 302 | 80.6 ± 0.6 | 30.349 ± 0.016 | 8.725 ± 0.011 | 9.122 ± 0.012 | 15.262 ± 0.006 | 88.31 ± 0.14 | 89.78 ± 0.10 | 90.04 ± 0.06 |
| 375 | 376 | 100.9 ± 1.1 | 30.514 ± 0.033 | 8.728 ± 0.008 | 9.156 ± 0.014 | 15.282 ± 0.024 | 88.27 ± 0.12 | 90.03 ± 0.12 | 89.82 ± 0.04 |
| 450 | 452 | 122.5 ± 0.6 | 30.672 ± 0.023 | 8.727 ± 0.007 | 9.205 ± 0.011 | 15.285 ± 0.020 | 87.94 ± 0.07 | 89.82 ± 0.09 | 89.78 ± 0.05 |
| 550 | 542 | 149.0 ± 1.3 | 30.846 ± 0.028 | 8.743 ± 0.010 | 9.228 ± 0.019 | 15.300 ± 0.009 | 88.21 ± 0.16 | 89.83 ± 0.10 | 90.06 ± 0.06 |
| 625 | 626 | 173.1 ± 1.4 | 30.844 ± 0.023 | 8.762 ± 0.014 | 9.207 ± 0.009 | 15.300 ± 0.016 | 88.64 ± 0.18 | 89.98 ± 0.27 | 90.03 ± 0.05 |

A run that is still changing shows a drift. These are successive tenths of each measured stretch, as the enthalpy in meV per atom and V in Å³ per atom.

| Tenth | 300 K | 375 K | 450 K | 550 K | 625 K |
| --- | --- | --- | --- | --- | --- |
| 1 | 81.7, 30.343 | 101.8, 30.591 | 123.8, 30.643 | 149.7, 30.815 | 171.3, 30.830 |
| 2 | 79.0, 30.475 | 103.4, 30.436 | 122.7, 30.677 | 153.9, 30.933 | 166.6, 30.760 |
| 3 | 77.0, 30.299 | 98.3, 30.431 | 124.1, 30.662 | 146.8, 30.918 | 171.0, 30.772 |
| 4 | 80.3, 30.320 | 101.3, 30.417 | 124.2, 30.818 | 146.0, 30.739 | 170.5, 30.865 |
| 5 | 83.3, 30.304 | 97.3, 30.497 | 122.7, 30.632 | 143.6, 30.822 | 178.4, 30.832 |
| 6 | 81.3, 30.393 | 97.1, 30.515 | 119.1, 30.592 | 147.3, 30.934 | 174.3, 30.887 |
| 7 | 80.9, 30.348 | 102.1, 30.617 | 124.5, 30.697 | 152.4, 31.009 | 174.8, 30.799 |
| 8 | 79.7, 30.321 | 103.4, 30.640 | 118.7, 30.582 | 150.9, 30.800 | 173.5, 30.841 |
| 9 | 83.0, 30.303 | 101.8, 30.579 | 122.1, 30.680 | 148.3, 30.668 | 176.0, 30.974 |
| 10 | 79.8, 30.387 | 102.1, 30.414 | 122.6, 30.740 | 150.5, 30.820 | 174.6, 30.875 |

Straight lines were put through the runs at 300, 375, 450, 550 and 625 K. They take the two coldest runs, and further ones for as long as the framework stands, no element diffuses and the relaxed frame stays within 3 meV per atom of the coldest's (below). A line's slope is Σ (T − T̄) y / Σ (T − T̄)², where T is the temperature found and Σ (T − T̄)² = 66363 K². With y = ln V, the volume's expansion is 3.493/66363 = 53 ± 8 × 10⁻⁶/K. The same for a, b and c gives 13 ± 5, 32 ± 11 and 8 ± 4 × 10⁻⁶/K. With y the enthalpy in meV, the heat capacity is 19014/66363 = 0.2865 meV/K per atom, or 3.32 ± 0.05 k. The errors are from the blocks' errors, or from the points' scatter about the line where that is larger. These are means over that range with classical nuclei, and a classical harmonic crystal has exactly 3 k.

### Whether it survives

The last frame of each run was relaxed at 0 K, cell and all. A crystal that only vibrated returns to its starting energy, one that gathered defects ends above it, and an end below it is a lower structure or distortion that this box can hold. The framework counts as standing if the order's mean over the atoms is over 0.2 and some element's is over 0.3.

| T (K) | Sb order | Tl order | Bi order | Mean order | Relaxed energy (meV/atom) | Relaxed V (Å³/atom) | Atoms off their sites |
| --- | --- | --- | --- | --- | --- | --- | --- |
| 300 | 0.94 | 0.68 | 0.96 | 0.89 | 0.1 | 29.940 | 32 Tl |
| 375 | 0.91 | 0.64 | 0.95 | 0.86 | 0.0 | 29.939 | 64 Tl |
| 450 | 0.88 | 0.57 | 0.94 | 0.83 | 0.0 | 29.940 | 64 Tl |
| 550 | 0.84 | 0.50 | 0.92 | 0.79 | 0.0 | 29.941 | 32 Tl |
| 625 | 0.85 | 0.52 | 0.91 | 0.79 | 0.0 | 29.939 | 32 Tl |

The framework stood for 50 ps at 300, 375, 450, 550 and 625 K. That from 300 K ended level with the starting structure, with 32 atoms more than 0.7 Å from any starting site of their element, and 375, 450, 550 and 625 K gave such a state too. Most Tl atoms were at some time over 1 Å from their first site at 550 and 625 K, though no D was resolved. Wide swings, groups that turn or tilt, and a few hops can each do that. No element's own diffusion was resolved while the framework stood.

### Thermal motion

The atoms' paths were followed over the last 40 ps of each run.

The mean squared displacement of Sb, in Å²:

| Time (ps) | 300 K | 375 K | 450 K | 550 K | 625 K |
| --- | --- | --- | --- | --- | --- |
| 0.05 | 0.015 | 0.018 | 0.023 | 0.027 | 0.031 |
| 0.10 | 0.046 | 0.059 | 0.073 | 0.089 | 0.102 |
| 0.15 | 0.075 | 0.095 | 0.121 | 0.148 | 0.170 |
| 0.26 | 0.098 | 0.125 | 0.164 | 0.204 | 0.235 |
| 0.46 | 0.103 | 0.135 | 0.183 | 0.239 | 0.277 |
| 0.77 | 0.091 | 0.118 | 0.158 | 0.212 | 0.233 |
| 1.33 | 0.095 | 0.122 | 0.172 | 0.222 | 0.236 |
| 2.29 | 0.093 | 0.119 | 0.161 | 0.217 | 0.230 |
| 3.98 | 0.089 | 0.108 | 0.154 | 0.197 | 0.222 |
| 6.02 | 0.091 | 0.118 | 0.152 | 0.219 | 0.238 |
| 8.01 | 0.095 | 0.117 | 0.167 | 0.197 | 0.234 |
| 10.00 | 0.087 | 0.118 | 0.155 | 0.216 | 0.232 |
| 11.98 | 0.099 | 0.124 | 0.158 | 0.205 | 0.238 |
| 13.97 | 0.088 | 0.114 | 0.168 | 0.210 | 0.228 |
| 16.01 | 0.092 | 0.121 | 0.153 | 0.216 | 0.232 |

The mean squared displacement of Tl, in Å²:

| Time (ps) | 300 K | 375 K | 450 K | 550 K | 625 K |
| --- | --- | --- | --- | --- | --- |
| 0.05 | 0.009 | 0.012 | 0.014 | 0.018 | 0.020 |
| 0.10 | 0.035 | 0.044 | 0.052 | 0.066 | 0.074 |
| 0.15 | 0.071 | 0.089 | 0.105 | 0.134 | 0.150 |
| 0.26 | 0.150 | 0.187 | 0.222 | 0.282 | 0.316 |
| 0.46 | 0.259 | 0.322 | 0.387 | 0.504 | 0.563 |
| 0.77 | 0.294 | 0.365 | 0.465 | 0.648 | 0.712 |
| 1.33 | 0.287 | 0.367 | 0.476 | 0.723 | 0.780 |
| 2.29 | 0.229 | 0.343 | 0.403 | 0.774 | 0.782 |
| 3.98 | 0.248 | 0.307 | 0.412 | 0.866 | 0.672 |
| 6.02 | 0.261 | 0.381 | 0.442 | 1.029 | 0.807 |
| 8.01 | 0.233 | 0.356 | 0.441 | 1.107 | 0.689 |
| 10.00 | 0.239 | 0.423 | 0.479 | 1.126 | 0.806 |
| 11.98 | 0.250 | 0.422 | 0.473 | 1.158 | 0.700 |
| 13.97 | 0.255 | 0.437 | 0.490 | 1.192 | 0.755 |
| 16.01 | 0.249 | 0.433 | 0.551 | 1.364 | 0.727 |

The mean squared displacement of Bi, in Å²:

| Time (ps) | 300 K | 375 K | 450 K | 550 K | 625 K |
| --- | --- | --- | --- | --- | --- |
| 0.05 | 0.009 | 0.011 | 0.014 | 0.017 | 0.019 |
| 0.10 | 0.032 | 0.040 | 0.049 | 0.063 | 0.068 |
| 0.15 | 0.062 | 0.076 | 0.094 | 0.121 | 0.132 |
| 0.26 | 0.113 | 0.140 | 0.174 | 0.229 | 0.248 |
| 0.46 | 0.144 | 0.179 | 0.227 | 0.309 | 0.341 |
| 0.77 | 0.111 | 0.137 | 0.179 | 0.264 | 0.290 |
| 1.33 | 0.107 | 0.135 | 0.180 | 0.251 | 0.271 |
| 2.29 | 0.105 | 0.128 | 0.166 | 0.241 | 0.273 |
| 3.98 | 0.110 | 0.130 | 0.169 | 0.231 | 0.253 |
| 6.02 | 0.108 | 0.137 | 0.172 | 0.259 | 0.284 |
| 8.01 | 0.112 | 0.137 | 0.175 | 0.235 | 0.261 |
| 10.00 | 0.106 | 0.142 | 0.167 | 0.246 | 0.285 |
| 11.98 | 0.117 | 0.141 | 0.181 | 0.238 | 0.276 |
| 13.97 | 0.105 | 0.134 | 0.178 | 0.255 | 0.276 |
| 16.01 | 0.106 | 0.140 | 0.181 | 0.254 | 0.284 |

U is the variance of an atom's position along one direction, for the atoms that kept to one site, with their mean position over each picosecond within 1 Å of it, and B = 8π²U is the thermal factor that diffraction would measure. Their errors are from the scatter among copies of one site, and from how far the run was off its temperature, and are doubled, since the copies don't move independently. The counts and the furthest move compare an atom's mean position in the last picosecond with that in the first, so they leave out vibration and fast turning. D is a sixth of the slope of the mean squared displacement, between a tenth and four tenths of the run. It is resolved if it's over three times its error, from resampling the atoms, and ten atoms went beyond 2 Å, or if it's over twice its error and five went beyond 6 Å. The element then diffuses if two went beyond 6 Å, and otherwise D is an upper limit. Short of that, it changes place if any atom went beyond 2 Å, and strays if over a quarter of its atoms didn't keep to one site. Otherwise it vibrates, off its site if half its atoms ended over 0.5 Å from any.

| T (K) | Element | Atoms | Kept one site | Median from a site (Å) | U (Å²) | B (Å²) | Over 2 Å | Over 6 Å | Furthest (Å) | D (cm²/s) | Verdict |
| --- | --- | --- | --- | --- | --- | --- | --- | --- | --- | --- | --- |
| 300 | Sb | 208 | 208 | 0.06 | 0.0152 ± 0.0003 | 1.20 ± 0.02 | 0 | 0 | 0.3 | not resolved | vibrates |
| 300 | Tl | 64 | 42 | 0.39 | 0.0392 ± 0.0014 | 3.09 ± 0.11 | 0 | 0 | 0.7 | not resolved | strays |
| 300 | Bi | 48 | 48 | 0.07 | 0.0180 ± 0.0004 | 1.42 ± 0.03 | 0 | 0 | 0.3 | not resolved | vibrates |
| 375 | Sb | 208 | 208 | 0.09 | 0.0197 ± 0.0002 | 1.55 ± 0.02 | 0 | 0 | 0.3 | not resolved | vibrates |
| 375 | Tl | 64 | 51 | 0.60 | 0.0628 ± 0.0038 | 4.96 ± 0.30 | 0 | 0 | 1.1 | not resolved | vibrates off its site |
| 375 | Bi | 48 | 48 | 0.11 | 0.0227 ± 0.0006 | 1.79 ± 0.05 | 0 | 0 | 0.3 | not resolved | vibrates |
| 450 | Sb | 208 | 208 | 0.08 | 0.0269 ± 0.0003 | 2.12 ± 0.03 | 0 | 0 | 0.3 | not resolved | vibrates |
| 450 | Tl | 64 | 44 | 0.78 | 0.0763 ± 0.0037 | 6.02 ± 0.29 | 0 | 0 | 1.5 | not resolved | strays |
| 450 | Bi | 48 | 48 | 0.10 | 0.0294 ± 0.0006 | 2.32 ± 0.05 | 0 | 0 | 0.2 | not resolved | vibrates |
| 550 | Sb | 208 | 208 | 0.08 | 0.0353 ± 0.0010 | 2.79 ± 0.08 | 0 | 0 | 0.4 | not resolved | vibrates |
| 550 | Tl | 64 | 0 | 0.85 | none | none | 8 | 0 | 3.9 | not resolved | changes place |
| 550 | Bi | 48 | 48 | 0.11 | 0.0413 ± 0.0015 | 3.26 ± 0.12 | 0 | 0 | 0.4 | not resolved | vibrates |
| 625 | Sb | 208 | 208 | 0.10 | 0.0384 ± 0.0004 | 3.04 ± 0.03 | 0 | 0 | 0.4 | not resolved | vibrates |
| 625 | Tl | 64 | 9 | 0.80 | 0.1208 ± 0.0067 | 9.54 ± 0.53 | 0 | 0 | 0.9 | not resolved | strays |
| 625 | Bi | 48 | 48 | 0.13 | 0.0456 ± 0.0010 | 3.60 ± 0.08 | 0 | 0 | 0.4 | not resolved | vibrates |

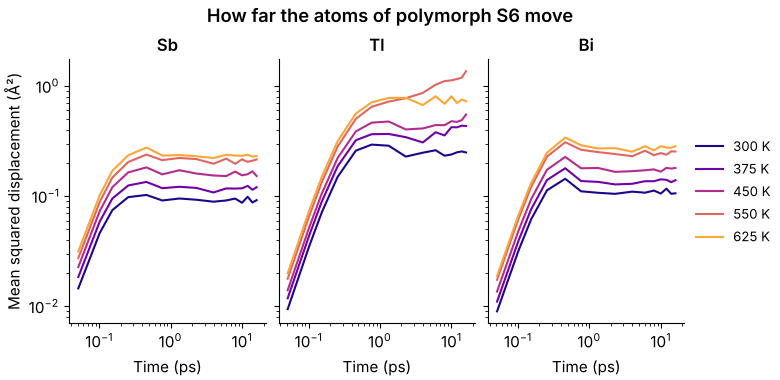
Each element's mean squared displacement against time in polymorph S6, with no defects put in. A level line is bounded motion, such as vibration or a group's turning, and one that keeps rising is hopping, diffusion or the sliding of layers or chains.

### Radial distributions

g(r) is the density of one element's atoms at a distance r from another's, over their mean density. It was gathered in the mean cell in steps of 0.05 Å, and is printed in steps of 0.1 Å from the first that isn't empty.

At 300 K:

| r (Å) | Sb–Sb | Sb–Tl | Sb–Bi | Tl–Tl | Tl–Bi | Bi–Bi |
| --- | --- | --- | --- | --- | --- | --- |
| 2.75 | 0.37 | 0 | 0.03 | 0 | 0 | 0 |
| 2.85 | 2.96 | 0 | 0.60 | 0.16 | 0 | 0 |
| 2.95 | 4.63 | 0.01 | 2.79 | 1.54 | 0.02 | 0 |
| 3.05 | 2.46 | 0.07 | 3.55 | 5.88 | 0.08 | 0 |
| 3.15 | 1.34 | 0.27 | 2.70 | 10.47 | 0.76 | 0 |
| 3.25 | 1.52 | 0.65 | 2.75 | 11.25 | 2.21 | 0 |
| 3.35 | 1.66 | 1.14 | 2.75 | 9.56 | 4.03 | 0 |
| 3.45 | 1.30 | 1.42 | 1.83 | 7.24 | 5.08 | 0 |
| 3.55 | 0.66 | 1.43 | 0.79 | 4.88 | 5.27 | 0 |
| 3.65 | 0.23 | 1.33 | 0.28 | 3.27 | 4.85 | 0 |
| 3.75 | 0.05 | 1.14 | 0.07 | 2.41 | 3.72 | 0.01 |
| 3.85 | 0.02 | 0.98 | 0.02 | 1.81 | 3.26 | 0.05 |
| 3.95 | 0.11 | 0.89 | 0.02 | 1.23 | 2.53 | 0.11 |
| 4.05 | 0.43 | 0.87 | 0.11 | 0.85 | 1.77 | 0.54 |
| 4.15 | 1.27 | 0.79 | 0.36 | 0.68 | 1.23 | 1.47 |
| 4.25 | 2.72 | 0.66 | 1.01 | 0.55 | 0.63 | 2.65 |
| 4.35 | 3.73 | 0.49 | 1.84 | 0.41 | 0.37 | 3.93 |
| 4.45 | 3.77 | 0.33 | 2.35 | 0.26 | 0.19 | 4.20 |
| 4.55 | 2.85 | 0.21 | 2.06 | 0.20 | 0.16 | 3.73 |
| 4.65 | 1.62 | 0.15 | 1.29 | 0.24 | 0.21 | 2.76 |
| 4.75 | 0.74 | 0.10 | 0.59 | 0.22 | 0.36 | 1.33 |
| 4.85 | 0.29 | 0.10 | 0.22 | 0.32 | 0.57 | 0.59 |
| 4.95 | 0.24 | 0.16 | 0.09 | 0.42 | 1.02 | 0.20 |
| 5.05 | 0.49 | 0.27 | 0.13 | 0.52 | 1.34 | 0.05 |
| 5.15 | 0.91 | 0.38 | 0.34 | 0.75 | 1.81 | 0.02 |
| 5.25 | 1.22 | 0.49 | 0.58 | 0.83 | 2.14 | 0.04 |
| 5.35 | 1.27 | 0.66 | 0.77 | 1.09 | 2.20 | 0.13 |
| 5.45 | 1.00 | 0.70 | 0.82 | 1.10 | 2.30 | 0.32 |
| 5.55 | 0.72 | 0.78 | 0.68 | 1.29 | 1.91 | 0.54 |
| 5.65 | 0.45 | 0.82 | 0.51 | 1.46 | 1.71 | 0.61 |
| 5.75 | 0.29 | 0.89 | 0.38 | 1.46 | 1.55 | 0.63 |
| 5.85 | 0.22 | 0.98 | 0.34 | 1.53 | 1.63 | 0.59 |
| 5.95 | 0.27 | 1.04 | 0.33 | 1.81 | 1.71 | 0.38 |

At 375 K:

| r (Å) | Sb–Sb | Sb–Tl | Sb–Bi | Tl–Tl | Tl–Bi | Bi–Bi |
| --- | --- | --- | --- | --- | --- | --- |
| 2.65 | 0.02 | 0 | 0 | 0 | 0 | 0 |
| 2.75 | 0.54 | 0 | 0.04 | 0.02 | 0 | 0 |
| 2.85 | 2.88 | 0 | 0.75 | 0.29 | 0 | 0 |
| 2.95 | 4.07 | 0.01 | 2.77 | 1.92 | 0.03 | 0 |
| 3.05 | 2.59 | 0.12 | 3.35 | 5.69 | 0.19 | 0 |
| 3.15 | 1.66 | 0.32 | 2.89 | 9.89 | 0.85 | 0 |
| 3.25 | 1.56 | 0.70 | 2.78 | 10.92 | 2.32 | 0 |
| 3.35 | 1.50 | 1.09 | 2.42 | 9.59 | 3.74 | 0 |
| 3.45 | 1.20 | 1.39 | 1.74 | 6.89 | 4.68 | 0 |
| 3.55 | 0.74 | 1.38 | 0.94 | 4.80 | 4.67 | 0 |
| 3.65 | 0.32 | 1.31 | 0.37 | 3.62 | 4.59 | 0 |
| 3.75 | 0.11 | 1.13 | 0.12 | 2.53 | 4.25 | 0.02 |
| 3.85 | 0.07 | 1.03 | 0.04 | 1.69 | 3.17 | 0.07 |
| 3.95 | 0.18 | 0.90 | 0.07 | 1.13 | 2.52 | 0.26 |
| 4.05 | 0.58 | 0.84 | 0.19 | 1.06 | 1.97 | 0.70 |
| 4.15 | 1.43 | 0.81 | 0.50 | 0.82 | 1.29 | 1.48 |
| 4.25 | 2.50 | 0.62 | 1.13 | 0.59 | 0.81 | 2.49 |
| 4.35 | 3.41 | 0.47 | 1.71 | 0.51 | 0.51 | 3.33 |
| 4.45 | 3.43 | 0.34 | 2.07 | 0.34 | 0.28 | 3.87 |
| 4.55 | 2.72 | 0.25 | 1.82 | 0.29 | 0.19 | 3.94 |
| 4.65 | 1.81 | 0.17 | 1.28 | 0.32 | 0.26 | 2.57 |
| 4.75 | 0.95 | 0.12 | 0.72 | 0.33 | 0.31 | 1.73 |
| 4.85 | 0.47 | 0.12 | 0.34 | 0.37 | 0.53 | 0.82 |
| 4.95 | 0.35 | 0.15 | 0.19 | 0.53 | 0.89 | 0.27 |
| 5.05 | 0.53 | 0.26 | 0.21 | 0.53 | 1.27 | 0.09 |
| 5.15 | 0.83 | 0.37 | 0.37 | 0.71 | 1.71 | 0.04 |
| 5.25 | 1.10 | 0.50 | 0.56 | 0.86 | 2.05 | 0.04 |
| 5.35 | 1.21 | 0.59 | 0.72 | 1.04 | 2.20 | 0.11 |
| 5.45 | 0.99 | 0.73 | 0.75 | 1.11 | 2.23 | 0.30 |
| 5.55 | 0.74 | 0.76 | 0.65 | 1.15 | 1.98 | 0.49 |
| 5.65 | 0.50 | 0.82 | 0.50 | 1.23 | 1.77 | 0.54 |
| 5.75 | 0.34 | 0.93 | 0.37 | 1.29 | 1.64 | 0.56 |
| 5.85 | 0.25 | 0.99 | 0.37 | 1.49 | 1.67 | 0.55 |
| 5.95 | 0.31 | 1.09 | 0.34 | 1.72 | 1.62 | 0.43 |

At 450 K:

| r (Å) | Sb–Sb | Sb–Tl | Sb–Bi | Tl–Tl | Tl–Bi | Bi–Bi |
| --- | --- | --- | --- | --- | --- | --- |
| 2.65 | 0.05 | 0 | 0 | 0 | 0 | 0 |
| 2.75 | 0.71 | 0 | 0.10 | 0.02 | 0 | 0 |
| 2.85 | 2.76 | 0 | 0.83 | 0.33 | 0 | 0 |
| 2.95 | 3.75 | 0.03 | 2.56 | 2.46 | 0.05 | 0 |
| 3.05 | 2.73 | 0.14 | 3.23 | 6.26 | 0.32 | 0 |
| 3.15 | 1.76 | 0.40 | 2.97 | 9.45 | 1.00 | 0 |
| 3.25 | 1.49 | 0.73 | 2.67 | 9.86 | 2.40 | 0 |
| 3.35 | 1.35 | 1.01 | 2.36 | 9.12 | 3.67 | 0 |
| 3.45 | 1.14 | 1.35 | 1.72 | 7.02 | 4.47 | 0 |
| 3.55 | 0.76 | 1.44 | 1.01 | 5.08 | 4.70 | 0 |
| 3.65 | 0.41 | 1.25 | 0.47 | 3.30 | 4.57 | 0.01 |
| 3.75 | 0.22 | 1.19 | 0.19 | 2.46 | 4.02 | 0.05 |
| 3.85 | 0.16 | 1.06 | 0.10 | 1.86 | 3.16 | 0.09 |
| 3.95 | 0.30 | 0.96 | 0.11 | 1.39 | 2.63 | 0.33 |
| 4.05 | 0.74 | 0.81 | 0.28 | 1.01 | 1.98 | 0.88 |
| 4.15 | 1.52 | 0.72 | 0.60 | 0.72 | 1.24 | 1.75 |
| 4.25 | 2.36 | 0.57 | 1.08 | 0.64 | 0.89 | 2.47 |
| 4.35 | 3.01 | 0.48 | 1.54 | 0.60 | 0.53 | 3.16 |
| 4.45 | 3.10 | 0.36 | 1.89 | 0.43 | 0.36 | 3.33 |
| 4.55 | 2.60 | 0.24 | 1.71 | 0.48 | 0.24 | 3.15 |
| 4.65 | 1.83 | 0.17 | 1.27 | 0.49 | 0.25 | 2.80 |
| 4.75 | 1.14 | 0.13 | 0.79 | 0.47 | 0.33 | 1.74 |
| 4.85 | 0.70 | 0.14 | 0.46 | 0.43 | 0.58 | 1.06 |
| 4.95 | 0.53 | 0.18 | 0.27 | 0.53 | 0.83 | 0.46 |
| 5.05 | 0.60 | 0.25 | 0.28 | 0.65 | 1.28 | 0.26 |
| 5.15 | 0.81 | 0.35 | 0.38 | 0.66 | 1.60 | 0.09 |
| 5.25 | 1.04 | 0.48 | 0.58 | 0.80 | 1.96 | 0.11 |
| 5.35 | 1.04 | 0.59 | 0.68 | 0.95 | 2.14 | 0.21 |
| 5.45 | 0.95 | 0.73 | 0.69 | 0.99 | 2.08 | 0.29 |
| 5.55 | 0.74 | 0.79 | 0.65 | 1.09 | 2.03 | 0.41 |
| 5.65 | 0.55 | 0.85 | 0.51 | 1.28 | 1.83 | 0.54 |
| 5.75 | 0.39 | 0.91 | 0.39 | 1.28 | 1.75 | 0.53 |
| 5.85 | 0.32 | 0.98 | 0.34 | 1.40 | 1.78 | 0.53 |
| 5.95 | 0.36 | 1.08 | 0.32 | 1.68 | 1.70 | 0.57 |

At 550 K:

| r (Å) | Sb–Sb | Sb–Tl | Sb–Bi | Tl–Tl | Tl–Bi | Bi–Bi |
| --- | --- | --- | --- | --- | --- | --- |
| 2.65 | 0.08 | 0 | 0 | 0 | 0 | 0 |
| 2.75 | 0.79 | 0 | 0.14 | 0.13 | 0 | 0 |
| 2.85 | 2.67 | 0.01 | 0.99 | 0.95 | 0.01 | 0 |
| 2.95 | 3.53 | 0.07 | 2.51 | 3.33 | 0.14 | 0 |
| 3.05 | 2.75 | 0.26 | 3.17 | 6.36 | 0.52 | 0 |
| 3.15 | 1.87 | 0.44 | 3.09 | 9.01 | 1.41 | 0 |
| 3.25 | 1.47 | 0.79 | 2.58 | 9.04 | 2.45 | 0 |
| 3.35 | 1.35 | 1.03 | 2.20 | 8.08 | 3.59 | 0 |
| 3.45 | 1.08 | 1.18 | 1.51 | 6.42 | 4.20 | 0 |
| 3.55 | 0.72 | 1.28 | 1.07 | 4.81 | 4.22 | 0.01 |
| 3.65 | 0.49 | 1.25 | 0.58 | 3.47 | 4.12 | 0.02 |
| 3.75 | 0.31 | 1.19 | 0.31 | 2.52 | 3.60 | 0.08 |
| 3.85 | 0.28 | 1.06 | 0.16 | 1.80 | 3.23 | 0.27 |
| 3.95 | 0.43 | 0.92 | 0.19 | 1.40 | 2.45 | 0.57 |
| 4.05 | 0.89 | 0.77 | 0.38 | 1.02 | 1.94 | 0.83 |
| 4.15 | 1.50 | 0.68 | 0.72 | 0.92 | 1.30 | 1.58 |
| 4.25 | 2.27 | 0.56 | 1.09 | 0.88 | 1.04 | 2.32 |
| 4.35 | 2.75 | 0.49 | 1.44 | 0.74 | 0.79 | 2.80 |
| 4.45 | 2.76 | 0.38 | 1.68 | 0.78 | 0.55 | 3.32 |
| 4.55 | 2.44 | 0.29 | 1.54 | 0.69 | 0.46 | 2.92 |
| 4.65 | 1.89 | 0.23 | 1.25 | 0.67 | 0.50 | 2.37 |
| 4.75 | 1.28 | 0.20 | 0.85 | 0.64 | 0.50 | 2.02 |
| 4.85 | 0.88 | 0.19 | 0.54 | 0.67 | 0.63 | 1.22 |
| 4.95 | 0.66 | 0.22 | 0.38 | 0.69 | 0.90 | 0.74 |
| 5.05 | 0.70 | 0.29 | 0.35 | 0.66 | 1.15 | 0.40 |
| 5.15 | 0.81 | 0.35 | 0.43 | 0.72 | 1.38 | 0.20 |
| 5.25 | 0.91 | 0.45 | 0.55 | 0.79 | 1.62 | 0.11 |
| 5.35 | 0.99 | 0.58 | 0.63 | 0.80 | 1.85 | 0.21 |
| 5.45 | 0.91 | 0.66 | 0.64 | 0.97 | 1.96 | 0.28 |
| 5.55 | 0.75 | 0.75 | 0.60 | 0.94 | 1.99 | 0.37 |
| 5.65 | 0.59 | 0.84 | 0.49 | 1.10 | 1.98 | 0.45 |
| 5.75 | 0.44 | 0.94 | 0.42 | 1.14 | 1.90 | 0.49 |
| 5.85 | 0.37 | 0.99 | 0.37 | 1.40 | 1.95 | 0.55 |
| 5.95 | 0.41 | 1.12 | 0.38 | 1.54 | 1.91 | 0.63 |

At 625 K:

| r (Å) | Sb–Sb | Sb–Tl | Sb–Bi | Tl–Tl | Tl–Bi | Bi–Bi |
| --- | --- | --- | --- | --- | --- | --- |
| 2.65 | 0.09 | 0 | 0.01 | 0 | 0 | 0 |
| 2.75 | 0.93 | 0 | 0.13 | 0.18 | 0.01 | 0 |
| 2.85 | 2.48 | 0.03 | 0.96 | 1.01 | 0.01 | 0 |
| 2.95 | 3.28 | 0.08 | 2.32 | 3.31 | 0.12 | 0 |
| 3.05 | 2.79 | 0.27 | 3.25 | 6.66 | 0.60 | 0 |
| 3.15 | 2.11 | 0.58 | 3.16 | 8.75 | 1.43 | 0 |
| 3.25 | 1.64 | 0.82 | 2.79 | 8.91 | 2.37 | 0 |
| 3.35 | 1.28 | 0.99 | 2.10 | 7.70 | 3.25 | 0 |
| 3.45 | 0.97 | 1.18 | 1.58 | 6.30 | 4.06 | 0 |
| 3.55 | 0.73 | 1.28 | 1.02 | 4.90 | 4.42 | 0.02 |
| 3.65 | 0.48 | 1.16 | 0.53 | 3.51 | 3.96 | 0.02 |
| 3.75 | 0.35 | 1.17 | 0.31 | 2.51 | 3.63 | 0.11 |
| 3.85 | 0.32 | 1.06 | 0.19 | 1.88 | 3.10 | 0.32 |
| 3.95 | 0.50 | 0.93 | 0.27 | 1.47 | 2.58 | 0.63 |
| 4.05 | 0.92 | 0.80 | 0.45 | 1.20 | 2.06 | 0.99 |
| 4.15 | 1.58 | 0.65 | 0.76 | 1.05 | 1.46 | 1.65 |
| 4.25 | 2.19 | 0.60 | 1.06 | 0.84 | 1.09 | 2.34 |
| 4.35 | 2.64 | 0.49 | 1.41 | 0.78 | 0.68 | 2.49 |
| 4.45 | 2.67 | 0.35 | 1.55 | 0.60 | 0.59 | 3.18 |
| 4.55 | 2.35 | 0.29 | 1.45 | 0.74 | 0.46 | 2.84 |
| 4.65 | 1.83 | 0.23 | 1.21 | 0.63 | 0.41 | 2.54 |
| 4.75 | 1.34 | 0.19 | 0.88 | 0.62 | 0.49 | 1.85 |
| 4.85 | 0.93 | 0.20 | 0.59 | 0.63 | 0.57 | 1.27 |
| 4.95 | 0.75 | 0.21 | 0.41 | 0.54 | 0.87 | 0.75 |
| 5.05 | 0.70 | 0.28 | 0.36 | 0.65 | 1.15 | 0.39 |
| 5.15 | 0.80 | 0.36 | 0.44 | 0.78 | 1.54 | 0.17 |
| 5.25 | 0.87 | 0.44 | 0.57 | 0.93 | 1.70 | 0.25 |
| 5.35 | 0.95 | 0.57 | 0.59 | 0.85 | 1.74 | 0.17 |
| 5.45 | 0.89 | 0.66 | 0.63 | 0.95 | 1.90 | 0.27 |
| 5.55 | 0.74 | 0.78 | 0.62 | 0.97 | 2.06 | 0.33 |
| 5.65 | 0.62 | 0.84 | 0.53 | 1.11 | 1.90 | 0.38 |
| 5.75 | 0.48 | 0.97 | 0.44 | 1.17 | 1.94 | 0.43 |
| 5.85 | 0.41 | 1.03 | 0.39 | 1.29 | 1.85 | 0.61 |
| 5.95 | 0.45 | 1.13 | 0.39 | 1.64 | 1.82 | 0.68 |

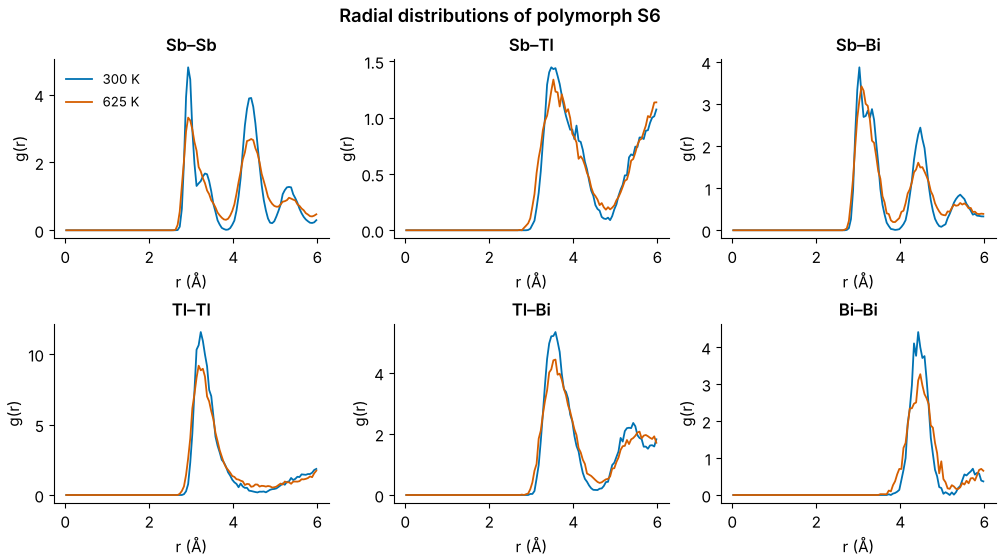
The radial distribution of each pair of elements in polymorph S6, at 300 and 625 K.

The number of neighbours is the integral of 4πr²ρ g(r) out to the minimum after the first peak, on the finer steps. A peak under 0.8 doesn't count, and a pair is left out unless g(r), smoothed, then falls to under 1 and under 0.6 of the peak within the range gathered.

| T (K) | Pair | Peak (Å) | Height | Minimum (Å) | Of the second round the first | Of the first round the second |
| --- | --- | --- | --- | --- | --- | --- |
| 300 | Sb–Sb | 2.93 | 4.8 | 3.85 | 4.46 | 4.46 |
| 375 | Sb–Sb | 2.93 | 4.3 | 3.85 | 4.46 | 4.46 |
| 450 | Sb–Sb | 2.93 | 3.9 | 3.85 | 4.46 | 4.46 |
| 550 | Sb–Sb | 2.93 | 3.6 | 3.85 | 4.46 | 4.46 |
| 625 | Sb–Sb | 2.93 | 3.3 | 3.85 | 4.48 | 4.48 |
| 300 | Sb–Tl | 3.48 | 1.4 | 4.80 | 1.54 | 5.00 |
| 375 | Sb–Tl | 3.48 | 1.4 | 4.85 | 1.55 | 5.03 |
| 450 | Sb–Tl | 3.58 | 1.5 | 4.80 | 1.53 | 4.97 |
| 550 | Sb–Tl | 3.58 | 1.3 | 4.85 | 1.55 | 5.04 |
| 625 | Sb–Tl | 3.53 | 1.3 | 4.85 | 1.55 | 5.04 |
| 300 | Sb–Bi | 3.03 | 3.9 | 3.90 | 1.15 | 5.00 |
| 375 | Sb–Bi | 3.03 | 3.4 | 3.90 | 1.15 | 5.00 |
| 450 | Sb–Bi | 3.08 | 3.3 | 3.90 | 1.15 | 5.00 |
| 550 | Sb–Bi | 3.12 | 3.3 | 3.90 | 1.15 | 5.00 |
| 625 | Sb–Bi | 3.08 | 3.4 | 3.90 | 1.16 | 5.02 |
| 300 | Tl–Tl | 3.23 | 11.6 | 4.60 | 5.99 | 5.99 |
| 375 | Tl–Tl | 3.23 | 11.0 | 4.60 | 5.98 | 5.98 |
| 450 | Tl–Tl | 3.23 | 10.0 | 4.85 | 6.18 | 6.18 |
| 550 | Tl–Tl | 3.28 | 9.3 | 4.65 | 6.01 | 6.01 |
| 625 | Tl–Tl | 3.18 | 9.2 | 4.95 | 6.36 | 6.36 |
| 300 | Tl–Bi | 3.58 | 5.3 | 4.55 | 3.00 | 4.00 |
| 375 | Tl–Bi | 3.48 | 4.8 | 4.60 | 3.01 | 4.01 |
| 450 | Tl–Bi | 3.53 | 4.8 | 4.65 | 3.02 | 4.03 |
| 550 | Tl–Bi | 3.48 | 4.5 | 4.65 | 3.02 | 4.03 |
| 625 | Tl–Bi | 3.58 | 4.4 | 4.65 | 3.02 | 4.02 |
| 300 | Bi–Bi | 4.42 | 4.4 | 5.20 | 2.67 | 2.67 |
| 375 | Bi–Bi | 4.48 | 4.1 | 5.20 | 2.67 | 2.67 |
| 450 | Bi–Bi | 4.38 | 3.4 | 5.25 | 2.67 | 2.67 |
| 550 | Bi–Bi | 4.42 | 3.4 | 5.25 | 2.67 | 2.67 |
| 625 | Bi–Bi | 4.48 | 3.3 | 5.35 | 2.70 | 2.70 |

### Vibrational spectra

Each element's spectrum is the power of the Fourier transform of its velocities, in overlapping windows of 4 ps, with the frequencies corrected for the time step. For comparison the 960 harmonic modes of the same box were found at 0 K by finite displacements, up to 4.7 THz, and none is imaginary beyond 0.3i THz. The difference between the two is from expansion and anharmonic motion.

The spectrum of Sb in 1/THz, smoothed by a Gaussian of σ = 0.15 THz, up to 5.4 THz and without the empty rows:

| THz | Harmonic | 300 K | 375 K | 450 K | 550 K | 625 K |
| --- | --- | --- | --- | --- | --- | --- |
| 0.12 | 0.009 | 0.006 | 0.009 | 0.010 | 0.011 | 0.009 |
| 0.38 | 0.015 | 0.020 | 0.023 | 0.024 | 0.033 | 0.028 |
| 0.62 | 0.031 | 0.049 | 0.055 | 0.056 | 0.073 | 0.073 |
| 0.88 | 0.078 | 0.105 | 0.112 | 0.118 | 0.133 | 0.146 |
| 1.12 | 0.147 | 0.187 | 0.190 | 0.212 | 0.219 | 0.237 |
| 1.38 | 0.233 | 0.274 | 0.281 | 0.306 | 0.303 | 0.307 |
| 1.62 | 0.314 | 0.324 | 0.328 | 0.341 | 0.325 | 0.326 |
| 1.88 | 0.340 | 0.314 | 0.308 | 0.305 | 0.293 | 0.292 |
| 2.12 | 0.306 | 0.283 | 0.262 | 0.243 | 0.245 | 0.234 |
| 2.38 | 0.278 | 0.228 | 0.196 | 0.182 | 0.193 | 0.197 |
| 2.62 | 0.147 | 0.145 | 0.136 | 0.151 | 0.178 | 0.204 |
| 2.88 | 0.034 | 0.141 | 0.161 | 0.197 | 0.237 | 0.258 |
| 3.12 | 0.088 | 0.235 | 0.276 | 0.291 | 0.318 | 0.323 |
| 3.38 | 0.266 | 0.329 | 0.372 | 0.358 | 0.355 | 0.353 |
| 3.62 | 0.342 | 0.390 | 0.400 | 0.383 | 0.355 | 0.341 |
| 3.88 | 0.444 | 0.400 | 0.374 | 0.348 | 0.302 | 0.277 |
| 4.12 | 0.515 | 0.298 | 0.265 | 0.234 | 0.192 | 0.167 |
| 4.38 | 0.303 | 0.149 | 0.126 | 0.109 | 0.091 | 0.076 |
| 4.62 | 0.089 | 0.056 | 0.045 | 0.039 | 0.038 | 0.035 |
| 4.88 | 0.016 | 0.017 | 0.016 | 0.016 | 0.019 | 0.021 |
| 5.12 | 0.001 | 0.007 | 0.009 | 0.010 | 0.012 | 0.015 |
| 5.38 | 0.000 | 0.005 | 0.006 | 0.008 | 0.010 | 0.011 |

The spectrum of Tl in 1/THz, smoothed by a Gaussian of σ = 0.15 THz, up to 5.4 THz and without the empty rows:

| THz | Harmonic | 300 K | 375 K | 450 K | 550 K | 625 K |
| --- | --- | --- | --- | --- | --- | --- |
| 0.12 | 0.038 | 0.073 | 0.083 | 0.084 | 0.126 | 0.121 |
| 0.38 | 0.145 | 0.235 | 0.215 | 0.238 | 0.271 | 0.255 |
| 0.62 | 0.356 | 0.449 | 0.435 | 0.450 | 0.451 | 0.454 |
| 0.88 | 0.617 | 0.617 | 0.627 | 0.604 | 0.564 | 0.603 |
| 1.12 | 0.718 | 0.592 | 0.589 | 0.564 | 0.506 | 0.549 |
| 1.38 | 0.495 | 0.429 | 0.430 | 0.425 | 0.394 | 0.414 |
| 1.62 | 0.318 | 0.339 | 0.352 | 0.358 | 0.346 | 0.344 |
| 1.88 | 0.340 | 0.319 | 0.318 | 0.325 | 0.322 | 0.301 |
| 2.12 | 0.321 | 0.278 | 0.276 | 0.281 | 0.290 | 0.257 |
| 2.38 | 0.156 | 0.229 | 0.231 | 0.234 | 0.240 | 0.216 |
| 2.62 | 0.234 | 0.187 | 0.177 | 0.172 | 0.173 | 0.165 |
| 2.88 | 0.192 | 0.118 | 0.108 | 0.101 | 0.107 | 0.106 |
| 3.12 | 0.046 | 0.054 | 0.054 | 0.055 | 0.063 | 0.063 |
| 3.38 | 0.006 | 0.025 | 0.029 | 0.033 | 0.037 | 0.037 |
| 3.62 | 0.003 | 0.014 | 0.017 | 0.020 | 0.022 | 0.023 |
| 3.88 | 0.002 | 0.009 | 0.011 | 0.012 | 0.014 | 0.015 |
| 4.12 | 0.001 | 0.006 | 0.006 | 0.007 | 0.010 | 0.009 |
| 4.38 | 0.001 | 0.003 | 0.004 | 0.005 | 0.006 | 0.006 |
| 4.62 | 0.000 | 0.002 | 0.003 | 0.003 | 0.004 | 0.004 |
| 4.88 | 0.000 | 0.001 | 0.002 | 0.002 | 0.003 | 0.003 |
| 5.12 | 0.000 | 0.001 | 0.001 | 0.001 | 0.002 | 0.002 |
| 5.38 | 0.000 | 0.000 | 0.001 | 0.001 | 0.001 | 0.001 |

The spectrum of Bi in 1/THz, smoothed by a Gaussian of σ = 0.15 THz, up to 5.4 THz and without the empty rows:

| THz | Harmonic | 300 K | 375 K | 450 K | 550 K | 625 K |
| --- | --- | --- | --- | --- | --- | --- |
| 0.12 | 0.014 | 0.013 | 0.017 | 0.018 | 0.024 | 0.024 |
| 0.38 | 0.032 | 0.052 | 0.061 | 0.062 | 0.090 | 0.083 |
| 0.62 | 0.112 | 0.165 | 0.184 | 0.179 | 0.215 | 0.232 |
| 0.88 | 0.308 | 0.344 | 0.370 | 0.360 | 0.362 | 0.409 |
| 1.12 | 0.459 | 0.505 | 0.518 | 0.519 | 0.509 | 0.533 |
| 1.38 | 0.583 | 0.590 | 0.590 | 0.584 | 0.574 | 0.563 |
| 1.62 | 0.568 | 0.539 | 0.534 | 0.515 | 0.500 | 0.470 |
| 1.88 | 0.487 | 0.397 | 0.389 | 0.384 | 0.384 | 0.359 |
| 2.12 | 0.361 | 0.296 | 0.279 | 0.282 | 0.289 | 0.283 |
| 2.38 | 0.243 | 0.219 | 0.197 | 0.200 | 0.217 | 0.227 |
| 2.62 | 0.099 | 0.141 | 0.136 | 0.156 | 0.176 | 0.195 |
| 2.88 | 0.032 | 0.139 | 0.139 | 0.178 | 0.176 | 0.178 |
| 3.12 | 0.110 | 0.184 | 0.181 | 0.198 | 0.173 | 0.155 |
| 3.38 | 0.247 | 0.174 | 0.176 | 0.158 | 0.127 | 0.109 |
| 3.62 | 0.199 | 0.116 | 0.111 | 0.090 | 0.070 | 0.062 |
| 3.88 | 0.094 | 0.059 | 0.050 | 0.042 | 0.034 | 0.033 |
| 4.12 | 0.033 | 0.024 | 0.020 | 0.019 | 0.019 | 0.019 |
| 4.38 | 0.010 | 0.010 | 0.009 | 0.010 | 0.011 | 0.012 |
| 4.62 | 0.001 | 0.005 | 0.006 | 0.007 | 0.008 | 0.008 |
| 4.88 | 0.000 | 0.003 | 0.004 | 0.004 | 0.006 | 0.006 |
| 5.12 | 0.000 | 0.002 | 0.003 | 0.003 | 0.004 | 0.005 |
| 5.38 | 0.000 | 0.002 | 0.002 | 0.003 | 0.004 | 0.004 |

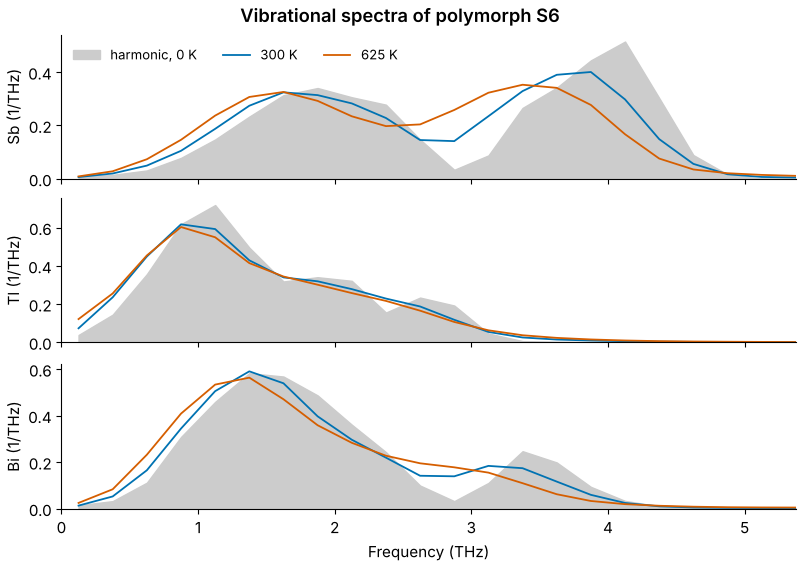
Each element's vibrational spectrum in polymorph S6, from its velocities at 300 and 625 K, over the harmonic spectrum of the same box at 0 K (grey). Each curve has an area of 1.

Each element's mean frequency is the first moment of its spectrum before smoothing, from 0.2 THz to a quarter above the highest harmonic mode. Broad tails count in it, so it can rise while the peaks fall. The table has it in THz, with the error from the scatter between parts of the run, and its change from the harmonic one.

| Element | Harmonic | 300 K | 375 K | 450 K | 550 K | 625 K |
| --- | --- | --- | --- | --- | --- | --- |
| Sb | 2.90 | 2.74 ± 0.01 (−5.3%) | 2.72 ± 0.02 (−6.1%) | 2.67 ± 0.01 (−7.8%) | 2.62 ± 0.02 (−9.6%) | 2.59 ± 0.01 (−10.8%) |
| Tl | 1.47 | 1.43 ± 0.01 (−2.6%) | 1.44 ± 0.01 (−2.1%) | 1.44 ± 0.02 (−2.1%) | 1.45 ± 0.01 (−1.3%) | 1.43 ± 0.01 (−2.6%) |
| Bi | 1.91 | 1.85 ± 0.02 (−3.2%) | 1.82 ± 0.02 (−4.8%) | 1.83 ± 0.01 (−4.4%) | 1.79 ± 0.02 (−6.6%) | 1.76 ± 0.02 (−7.9%) |

## The melt of Tl4Bi3Sb13

Classical molecular dynamics of the melt in a learned interatomic potential, with diffusion from mean squared displacements and viscosity from the Green–Kubo relation. A melt has no memory of a polymorph, so this holds for the composition. The box holds 320 atoms for 82 ps, so the melt cannot part into two liquids or lose a gas as a real one might, and diffusion in so small a box is somewhat too slow. The nuclei are classical, and the potential has no explicit electrons.

A box of 320 atoms was melted at 1154 K and drawn out into a cube. Copies were run at 1.05, 1.2 and 1.35 times 680 K, from which a slab of polymorph S6 showed signs of melting beside its melt in the runs on the crystal. The melting point may lie well below that. Each settled for 12 ps and was measured for 20 ps at zero pressure, and then ran for 50 ps at its mean volume with a weak thermostat. The time step was 3 fs.

A run is left out if it swelled to over 2.5 times the volume of the crystal at rest, as when something boils off, or if its volume drifted steadily by over 6% from the first three tenths of the measured stretch to the last three. So is any run hotter than one that swelled.

| T (K) | Volume over the crystal's | Drift (%) | Kept |
| --- | --- | --- | --- |
| 710 | 1.06 ± 0.01 | -0.3 | yes |
| 820 | 1.08 ± 0.01 | -0.3 | yes |
| 920 | 1.09 ± 0.01 | 0.3 | yes |

### Density and heat capacity

The enthalpy is measured from the crystal at rest, whose volume is 29.94 Å³ per atom. Errors are from five blocks, and are doubled, since a melt's blocks are correlated. The density is 1.66054 × 151.367/V, where 151.367 is the mean atomic mass.

| T set (K) | T found (K) | Enthalpy (meV/atom) | V (Å³/atom) | Density (g/cm³) |
| --- | --- | --- | --- | --- |
| 710 | 702 | 306.4 ± 3.7 | 31.87 ± 0.08 | 7.887 ± 0.019 |
| 820 | 827 | 348.6 ± 3.4 | 32.40 ± 0.11 | 7.757 ± 0.027 |
| 920 | 910 | 373.1 ± 3.9 | 32.73 ± 0.07 | 7.679 ± 0.017 |

A melt that is still settling, or boiling, shows a drift. These are successive tenths of each measured stretch, as the enthalpy and V.

| Tenth | 710 K | 820 K | 920 K |
| --- | --- | --- | --- |
| 1 | 314.3, 32.00 | 341.8, 32.25 | 375.2, 32.90 |
| 2 | 302.4, 31.99 | 349.1, 32.36 | 376.9, 32.70 |
| 3 | 298.9, 31.82 | 352.7, 32.60 | 371.0, 32.59 |
| 4 | 301.4, 31.78 | 348.5, 32.45 | 368.6, 32.64 |
| 5 | 310.5, 31.96 | 357.5, 32.55 | 375.9, 32.73 |
| 6 | 311.4, 31.82 | 350.9, 32.51 | 369.0, 32.76 |
| 7 | 303.1, 31.77 | 344.0, 32.36 | 360.1, 32.58 |
| 8 | 313.1, 31.81 | 346.5, 32.46 | 376.9, 32.82 |
| 9 | 305.8, 31.76 | 342.1, 32.12 | 384.0, 32.83 |
| 10 | 303.6, 32.00 | 353.0, 32.38 | 373.8, 32.79 |

A straight line's slope is Σ (T − T̄) y / Σ (T − T̄)², with the temperatures found, and its error is from the points' errors or their scatter, whichever is larger. With y = ln V the expansion is 2.82/21926 = 129 ± 16 × 10⁻⁶/K, and with y the enthalpy the heat capacity is 7060/21926 = 0.3220 meV/K per atom, or 3.74 ± 0.30 k.

### Structure

g(r) is the density of one element's atoms at a distance r from another's, over their mean density. It was gathered in steps of 0.05 Å, and is printed in steps of 0.1 Å from the first that isn't empty.

At 710 K:

| r (Å) | Sb–Sb | Sb–Tl | Sb–Bi | Tl–Tl | Tl–Bi | Bi–Bi |
| --- | --- | --- | --- | --- | --- | --- |
| 2.55 | 0.01 | 0 | 0 | 0 | 0 | 0 |
| 2.65 | 0.15 | 0.01 | 0.01 | 0 | 0 | 0 |
| 2.75 | 0.88 | 0.09 | 0.15 | 0.05 | 0.01 | 0.01 |
| 2.85 | 2.07 | 0.41 | 0.64 | 0.21 | 0.13 | 0.13 |
| 2.95 | 2.69 | 0.99 | 1.56 | 0.66 | 0.50 | 0.65 |
| 3.05 | 2.51 | 1.74 | 2.21 | 1.24 | 1.11 | 1.36 |
| 3.15 | 2.09 | 2.20 | 2.30 | 1.93 | 1.85 | 2.25 |
| 3.25 | 1.62 | 2.29 | 2.18 | 2.18 | 2.35 | 2.37 |
| 3.35 | 1.29 | 2.31 | 1.89 | 1.99 | 2.35 | 2.32 |
| 3.45 | 1.11 | 2.09 | 1.59 | 2.17 | 2.30 | 2.28 |
| 3.55 | 1.02 | 1.89 | 1.35 | 2.03 | 2.17 | 1.76 |
| 3.65 | 0.99 | 1.63 | 1.21 | 1.67 | 2.05 | 1.60 |
| 3.75 | 0.98 | 1.47 | 1.13 | 1.64 | 1.68 | 1.29 |
| 3.85 | 0.99 | 1.31 | 1.05 | 1.33 | 1.44 | 1.37 |
| 3.95 | 1.00 | 1.13 | 1.03 | 1.19 | 1.29 | 1.20 |
| 4.05 | 1.03 | 1.07 | 1.00 | 1.11 | 1.21 | 1.10 |
| 4.15 | 1.08 | 0.99 | 1.01 | 0.92 | 0.94 | 1.09 |
| 4.25 | 1.06 | 0.94 | 0.99 | 0.86 | 0.97 | 1.08 |
| 4.35 | 1.05 | 0.85 | 1.00 | 0.77 | 0.86 | 0.91 |
| 4.45 | 1.05 | 0.83 | 0.99 | 0.67 | 0.85 | 0.91 |
| 4.55 | 0.97 | 0.78 | 0.93 | 0.68 | 0.74 | 1.01 |
| 4.65 | 0.94 | 0.77 | 0.89 | 0.57 | 0.71 | 0.82 |
| 4.75 | 0.90 | 0.74 | 0.87 | 0.62 | 0.74 | 0.86 |
| 4.85 | 0.84 | 0.75 | 0.85 | 0.62 | 0.71 | 0.81 |
| 4.95 | 0.80 | 0.73 | 0.81 | 0.63 | 0.70 | 0.79 |
| 5.05 | 0.77 | 0.73 | 0.81 | 0.65 | 0.67 | 0.83 |
| 5.15 | 0.74 | 0.74 | 0.77 | 0.65 | 0.68 | 0.68 |
| 5.25 | 0.72 | 0.77 | 0.77 | 0.67 | 0.74 | 0.70 |
| 5.35 | 0.73 | 0.81 | 0.73 | 0.67 | 0.75 | 0.71 |
| 5.45 | 0.74 | 0.85 | 0.76 | 0.73 | 0.80 | 0.82 |
| 5.55 | 0.76 | 0.89 | 0.78 | 0.74 | 0.83 | 0.70 |
| 5.65 | 0.82 | 0.95 | 0.83 | 0.88 | 0.92 | 0.78 |
| 5.75 | 0.88 | 1.02 | 0.86 | 0.96 | 0.98 | 0.83 |
| 5.85 | 0.97 | 1.09 | 0.94 | 0.99 | 1.04 | 0.86 |
| 5.95 | 1.06 | 1.13 | 1.03 | 1.03 | 1.08 | 0.97 |

At 820 K:

| r (Å) | Sb–Sb | Sb–Tl | Sb–Bi | Tl–Tl | Tl–Bi | Bi–Bi |
| --- | --- | --- | --- | --- | --- | --- |
| 2.55 | 0.01 | 0 | 0 | 0 | 0 | 0 |
| 2.65 | 0.21 | 0.01 | 0.01 | 0 | 0 | 0 |
| 2.75 | 0.96 | 0.12 | 0.16 | 0.04 | 0.01 | 0.01 |
| 2.85 | 2.06 | 0.47 | 0.75 | 0.25 | 0.19 | 0.27 |
| 2.95 | 2.65 | 1.06 | 1.52 | 0.66 | 0.58 | 0.70 |
| 3.05 | 2.44 | 1.70 | 2.11 | 1.18 | 1.18 | 1.61 |
| 3.15 | 2.03 | 2.19 | 2.31 | 1.67 | 1.84 | 2.24 |
| 3.25 | 1.61 | 2.36 | 1.99 | 1.96 | 2.21 | 2.21 |
| 3.35 | 1.34 | 2.20 | 1.82 | 2.11 | 2.38 | 2.22 |
| 3.45 | 1.15 | 1.99 | 1.54 | 2.04 | 2.32 | 2.06 |
| 3.55 | 1.02 | 1.81 | 1.31 | 1.82 | 2.12 | 1.75 |
| 3.65 | 0.99 | 1.61 | 1.26 | 1.67 | 1.80 | 1.64 |
| 3.75 | 0.96 | 1.45 | 1.10 | 1.41 | 1.70 | 1.46 |
| 3.85 | 0.99 | 1.29 | 1.06 | 1.28 | 1.45 | 1.43 |
| 3.95 | 0.99 | 1.14 | 1.01 | 1.12 | 1.40 | 1.10 |
| 4.05 | 1.04 | 1.10 | 1.07 | 0.98 | 1.16 | 1.11 |
| 4.15 | 1.03 | 1.01 | 1.02 | 0.97 | 1.07 | 1.09 |
| 4.25 | 1.03 | 0.97 | 0.98 | 0.84 | 0.98 | 0.97 |
| 4.35 | 1.05 | 0.89 | 0.96 | 0.78 | 0.92 | 1.00 |
| 4.45 | 1.00 | 0.85 | 0.92 | 0.74 | 0.83 | 1.05 |
| 4.55 | 0.98 | 0.80 | 0.92 | 0.72 | 0.77 | 0.95 |
| 4.65 | 0.95 | 0.79 | 0.90 | 0.63 | 0.74 | 0.91 |
| 4.75 | 0.91 | 0.77 | 0.88 | 0.66 | 0.75 | 0.88 |
| 4.85 | 0.87 | 0.78 | 0.85 | 0.64 | 0.77 | 0.76 |
| 4.95 | 0.81 | 0.79 | 0.81 | 0.63 | 0.76 | 0.86 |
| 5.05 | 0.77 | 0.77 | 0.79 | 0.63 | 0.75 | 0.89 |
| 5.15 | 0.75 | 0.77 | 0.76 | 0.66 | 0.77 | 0.81 |
| 5.25 | 0.77 | 0.80 | 0.77 | 0.69 | 0.76 | 0.83 |
| 5.35 | 0.75 | 0.83 | 0.77 | 0.73 | 0.75 | 0.78 |
| 5.45 | 0.79 | 0.87 | 0.76 | 0.75 | 0.82 | 0.87 |
| 5.55 | 0.81 | 0.91 | 0.80 | 0.83 | 0.82 | 0.88 |
| 5.65 | 0.82 | 0.95 | 0.83 | 0.89 | 0.88 | 0.87 |
| 5.75 | 0.89 | 1.00 | 0.86 | 0.92 | 0.97 | 0.96 |
| 5.85 | 0.97 | 1.04 | 0.93 | 0.99 | 1.00 | 0.87 |
| 5.95 | 1.05 | 1.11 | 1.00 | 1.08 | 1.07 | 1.01 |

At 920 K:

| r (Å) | Sb–Sb | Sb–Tl | Sb–Bi | Tl–Tl | Tl–Bi | Bi–Bi |
| --- | --- | --- | --- | --- | --- | --- |
| 2.55 | 0.02 | 0 | 0 | 0.01 | 0 | 0 |
| 2.65 | 0.27 | 0.02 | 0.02 | 0.01 | 0 | 0 |
| 2.75 | 1.03 | 0.18 | 0.23 | 0.12 | 0.02 | 0.02 |
| 2.85 | 2.06 | 0.56 | 0.80 | 0.38 | 0.24 | 0.20 |
| 2.95 | 2.49 | 1.19 | 1.65 | 0.88 | 0.68 | 0.81 |
| 3.05 | 2.38 | 1.72 | 2.19 | 1.43 | 1.17 | 1.41 |
| 3.15 | 1.96 | 2.06 | 2.27 | 1.93 | 1.76 | 1.95 |
| 3.25 | 1.61 | 2.21 | 2.11 | 2.20 | 2.12 | 2.06 |
| 3.35 | 1.37 | 2.06 | 1.82 | 2.15 | 2.15 | 1.93 |
| 3.45 | 1.16 | 1.91 | 1.61 | 2.01 | 2.14 | 1.96 |
| 3.55 | 1.04 | 1.73 | 1.46 | 1.90 | 1.78 | 1.64 |
| 3.65 | 1.00 | 1.60 | 1.30 | 1.76 | 1.70 | 1.45 |
| 3.75 | 0.96 | 1.40 | 1.17 | 1.49 | 1.46 | 1.31 |
| 3.85 | 0.99 | 1.24 | 1.10 | 1.44 | 1.35 | 1.16 |
| 3.95 | 0.98 | 1.15 | 1.04 | 1.14 | 1.23 | 1.15 |
| 4.05 | 0.99 | 1.05 | 1.03 | 1.07 | 1.05 | 1.11 |
| 4.15 | 1.02 | 1.00 | 0.96 | 1.00 | 1.05 | 0.96 |
| 4.25 | 1.01 | 0.95 | 1.03 | 0.92 | 0.92 | 1.02 |
| 4.35 | 1.00 | 0.87 | 0.98 | 0.88 | 0.88 | 0.92 |
| 4.45 | 0.99 | 0.90 | 0.98 | 0.71 | 0.78 | 0.89 |
| 4.55 | 0.95 | 0.85 | 0.93 | 0.78 | 0.77 | 0.85 |
| 4.65 | 0.92 | 0.78 | 0.91 | 0.64 | 0.74 | 0.86 |
| 4.75 | 0.89 | 0.79 | 0.92 | 0.69 | 0.75 | 0.84 |
| 4.85 | 0.86 | 0.80 | 0.87 | 0.59 | 0.77 | 0.78 |
| 4.95 | 0.83 | 0.77 | 0.86 | 0.71 | 0.76 | 0.86 |
| 5.05 | 0.81 | 0.80 | 0.81 | 0.72 | 0.75 | 0.85 |
| 5.15 | 0.78 | 0.81 | 0.83 | 0.67 | 0.73 | 0.78 |
| 5.25 | 0.77 | 0.83 | 0.81 | 0.71 | 0.76 | 0.78 |
| 5.35 | 0.78 | 0.84 | 0.82 | 0.79 | 0.78 | 0.81 |
| 5.45 | 0.78 | 0.86 | 0.83 | 0.84 | 0.82 | 0.76 |
| 5.55 | 0.82 | 0.92 | 0.87 | 0.84 | 0.84 | 0.74 |
| 5.65 | 0.86 | 0.94 | 0.89 | 0.86 | 0.94 | 0.74 |
| 5.75 | 0.93 | 1.02 | 0.91 | 0.93 | 0.95 | 0.82 |
| 5.85 | 0.99 | 1.08 | 0.97 | 0.98 | 1.00 | 0.94 |
| 5.95 | 1.03 | 1.11 | 1.02 | 1.05 | 1.03 | 0.97 |

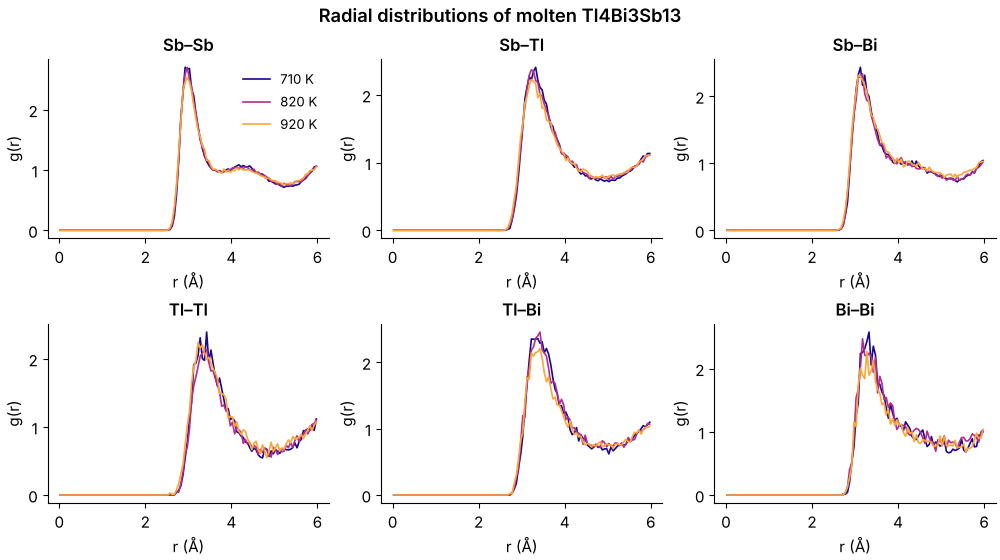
The radial distribution of each pair of elements in molten Tl4Bi3Sb13, at 710, 820 and 920 K.

The number of neighbours is the integral of 4πr²ρ g(r) out to the minimum after the first peak, on the finer steps. A peak under 0.8 doesn't count, and a pair is left out unless g(r), smoothed, then falls to under 1 and under 0.6 of the peak within the range gathered.

| T (K) | Pair | Peak (Å) | Height | Minimum (Å) | Of the second round the first | Of the first round the second |
| --- | --- | --- | --- | --- | --- | --- |
| 710 | Sb–Sb | 2.93 | 2.7 | 5.25 | 11.57 | 11.57 |
| 820 | Sb–Sb | 2.98 | 2.7 | 5.35 | 11.94 | 11.94 |
| 920 | Sb–Sb | 2.98 | 2.5 | 5.25 | 11.20 | 11.20 |
| 710 | Sb–Tl | 3.33 | 2.4 | 5.05 | 3.21 | 10.43 |
| 820 | Sb–Tl | 3.23 | 2.4 | 4.80 | 2.82 | 9.18 |
| 920 | Sb–Tl | 3.23 | 2.2 | 4.75 | 2.69 | 8.75 |
| 710 | Sb–Bi | 3.12 | 2.4 | 5.40 | 2.83 | 12.26 |
| 820 | Sb–Bi | 3.18 | 2.3 | 5.35 | 2.69 | 11.65 |
| 920 | Sb–Bi | 3.08 | 2.3 | 5.40 | 2.83 | 12.27 |
| 710 | Tl–Tl | 3.43 | 2.4 | 4.70 | 2.54 | 2.54 |
| 820 | Tl–Tl | 3.43 | 2.1 | 4.95 | 2.70 | 2.70 |
| 920 | Tl–Tl | 3.23 | 2.2 | 4.85 | 2.74 | 2.74 |
| 710 | Tl–Bi | 3.38 | 2.4 | 5.05 | 2.41 | 3.22 |
| 820 | Tl–Bi | 3.43 | 2.5 | 4.75 | 2.10 | 2.80 |
| 920 | Tl–Bi | 3.43 | 2.2 | 5.15 | 2.37 | 3.16 |
| 710 | Bi–Bi | 3.33 | 2.6 | 5.25 | 2.70 | 2.70 |
| 820 | Bi–Bi | 3.18 | 2.5 | 4.90 | 2.28 | 2.28 |
| 920 | Bi–Bi | 3.28 | 2.3 | 5.65 | 3.04 | 3.04 |

### Diffusion

The mean squared displacement of Sb, in Å²:

| Time (ps) | 710 K | 820 K | 920 K |
| --- | --- | --- | --- |
| 0.1 | 0.12 | 0.14 | 0.16 |
| 0.2 | 0.33 | 0.37 | 0.43 |
| 0.3 | 0.50 | 0.58 | 0.69 |
| 0.4 | 0.69 | 0.80 | 0.96 |
| 0.7 | 1.23 | 1.47 | 1.82 |
| 1.2 | 2.07 | 2.54 | 3.27 |
| 1.9 | 3.21 | 4.03 | 5.38 |
| 3.1 | 5.17 | 6.56 | 9.06 |
| 5.0 | 8.25 | 10.56 | 14.89 |
| 7.5 | 12.60 | 15.88 | 22.86 |
| 10.0 | 16.81 | 20.83 | 30.47 |
| 12.5 | 21.05 | 25.84 | 38.03 |
| 15.0 | 25.39 | 31.09 | 45.78 |
| 17.5 | 29.68 | 36.09 | 53.45 |
| 20.0 | 33.72 | 41.15 | 60.62 |

The mean squared displacement of Tl, in Å²:

| Time (ps) | 710 K | 820 K | 920 K |
| --- | --- | --- | --- |
| 0.1 | 0.08 | 0.09 | 0.10 |
| 0.2 | 0.27 | 0.30 | 0.34 |
| 0.3 | 0.47 | 0.53 | 0.62 |
| 0.4 | 0.67 | 0.76 | 0.90 |
| 0.7 | 1.21 | 1.43 | 1.72 |
| 1.2 | 2.02 | 2.47 | 3.09 |
| 1.9 | 3.10 | 3.88 | 4.99 |
| 3.1 | 5.01 | 6.26 | 8.29 |
| 5.0 | 7.97 | 9.92 | 13.55 |
| 7.5 | 12.00 | 14.67 | 20.69 |
| 10.0 | 15.75 | 19.01 | 27.54 |
| 12.5 | 19.59 | 22.90 | 34.31 |
| 15.0 | 23.10 | 26.78 | 41.94 |
| 17.5 | 26.95 | 30.28 | 48.16 |
| 20.0 | 30.70 | 33.66 | 54.59 |

The mean squared displacement of Bi, in Å²:

| Time (ps) | 710 K | 820 K | 920 K |
| --- | --- | --- | --- |
| 0.1 | 0.08 | 0.09 | 0.10 |
| 0.2 | 0.25 | 0.29 | 0.33 |
| 0.3 | 0.43 | 0.51 | 0.59 |
| 0.4 | 0.61 | 0.72 | 0.85 |
| 0.7 | 1.12 | 1.39 | 1.67 |
| 1.2 | 1.93 | 2.46 | 3.08 |
| 1.9 | 3.04 | 3.97 | 5.08 |
| 3.1 | 4.98 | 6.56 | 8.49 |
| 5.0 | 7.98 | 10.67 | 14.01 |
| 7.5 | 12.19 | 16.29 | 21.57 |
| 10.0 | 16.20 | 21.57 | 28.14 |
| 12.5 | 20.09 | 26.99 | 34.87 |
| 15.0 | 24.42 | 32.17 | 42.24 |
| 17.5 | 28.14 | 36.46 | 49.78 |
| 20.0 | 32.38 | 41.14 | 56.26 |

D is a sixth of the slope between a tenth and four tenths of the run, with an error from resampling the atoms. The table has it in 10⁻⁵ cm²/s, which is a tenth of an Å²/ps.

| Element | 710 K | 820 K | 920 K |
| --- | --- | --- | --- |
| Sb | 2.83 ± 0.13 | 3.38 ± 0.13 | 5.07 ± 0.24 |
| Tl | 2.50 ± 0.18 | 2.62 ± 0.18 | 4.57 ± 0.37 |
| Bi | 2.69 ± 0.22 | 3.38 ± 0.29 | 4.68 ± 0.41 |

### Viscosity

The viscosity is V/kT times the integral of a shear stress's correlation with itself. Five independent shear stresses were followed, each in two halves of the run, and the error is the standard error of those ten. The table has the integral in mPa s against its upper limit.

| Limit (ps) | 710 K | 820 K | 920 K |
| --- | --- | --- | --- |
| 0.2 | 1.24 ± 0.10 | 0.97 ± 0.06 | 1.03 ± 0.06 |
| 0.4 | 1.57 ± 0.16 | 1.16 ± 0.12 | 1.21 ± 0.09 |
| 0.6 | 1.75 ± 0.19 | 1.16 ± 0.17 | 1.31 ± 0.08 |
| 0.8 | 1.80 ± 0.21 | 1.25 ± 0.19 | 1.33 ± 0.10 |
| 1.0 | 1.81 ± 0.21 | 1.28 ± 0.22 | 1.34 ± 0.11 |
| 1.2 | 1.82 ± 0.22 | 1.31 ± 0.25 | 1.33 ± 0.12 |
| 1.4 | 1.82 ± 0.22 | 1.34 ± 0.26 | 1.49 ± 0.14 |
| 1.6 | 1.80 ± 0.24 | 1.35 ± 0.26 | 1.59 ± 0.19 |
| 1.8 | 1.85 ± 0.25 | 1.23 ± 0.30 | 1.60 ± 0.21 |
| 2.0 | 1.94 ± 0.26 | 1.22 ± 0.33 | 1.60 ± 0.20 |
| 2.2 | 1.91 ± 0.26 | 1.19 ± 0.39 | 1.66 ± 0.21 |
| 2.4 | 2.00 ± 0.25 | 1.23 ± 0.42 | 1.65 ± 0.23 |
| 2.6 | 1.96 ± 0.22 | 1.32 ± 0.44 | 1.65 ± 0.24 |
| 2.8 | 1.82 ± 0.23 | 1.37 ± 0.47 | 1.62 ± 0.25 |
| 3.0 | 1.76 ± 0.23 | 1.39 ± 0.49 | 1.55 ± 0.29 |
| 3.2 | 1.85 ± 0.22 | 1.45 ± 0.50 | 1.42 ± 0.31 |
| 3.4 | 1.88 ± 0.22 | 1.58 ± 0.50 | 1.40 ± 0.31 |
| 3.6 | 1.86 ± 0.20 | 1.64 ± 0.50 | 1.34 ± 0.30 |
| 3.8 | 1.85 ± 0.18 | 1.74 ± 0.51 | 1.25 ± 0.29 |
| 4.0 | 1.83 ± 0.19 | 1.85 ± 0.53 | 1.18 ± 0.31 |

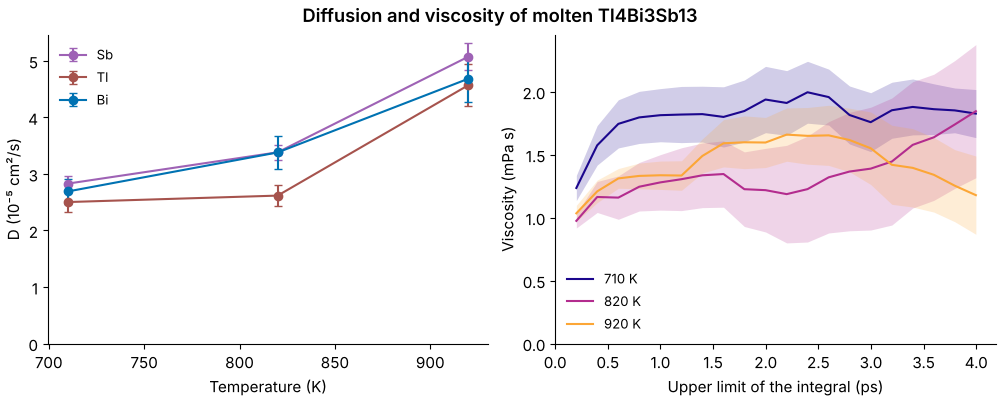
Each element's diffusion coefficient in molten Tl4Bi3Sb13 against temperature (left), and the Green–Kubo integral of its shear stress with its standard error (right). Its noise grows with the limit, so a viscosity is read from the first stretch that rises by under 15%, if there is one, and leaves out any later drift.

Noise grows with the limit, so the value taken is the mean over the first stretch, from 0.6, 1, 1.4 or 2 ps to twice that, in which the integral rises by under 15%. Half that stretch's change is added to its error in quadrature. Failing such a stretch the last is used, and gives only a lower limit if the rise is larger than the error. At 710 K it is 1.79 ± 0.21 mPa s, from 0.6 to 1.2 ps. At 820 K it is 1.25 ± 0.22 mPa s, from 0.6 to 1.2 ps. At 920 K it is 1.33 ± 0.10 mPa s, from 0.6 to 1.2 ps.
